# Simulated properties of NaZn2AsSe, polymorph F2-2

The nominal charges in NaZn2AsSe are Na +1, Zn +2, As -3 and Se -2. A structure search gave the polymorphs and their orderings their names. “The learned potential” is the interatomic potential of that search. These logs supplement a report on the compound, whose other calculations supply the inputs that aren't derived here.

F2-2, an ordered state, as relaxed in r²SCAN+rVV10 with no U, in fractional coordinates:
Cm; a 7.098, b 4.098, c 43.757, α 90.0, β 93.1, γ 90.0
Na 2a 0.098 0.000 0.227
Na 2a 0.155 0.000 0.393
Na 2a 0.314 0.000 0.891
Na 2a 0.374 0.000 0.058
Na 2a 0.208 0.000 0.559
Na 2a 0.259 0.000 0.725
Zn 2a 0.059 0.000 0.110
Zn 2a 0.244 0.500 0.163
Zn 2a 0.450 0.000 0.280
Zn 2a 0.300 0.500 0.328
Zn 2a 0.110 0.500 0.778
Zn 2a 0.460 0.500 0.826
Zn 2a 0.170 0.500 0.956
Zn 2a 0.021 0.000 0.004
Zn 2a 0.010 0.500 0.459
Zn 2a 0.358 0.500 0.506
Zn 2a 0.058 0.500 0.612
Zn 2a 0.406 0.500 0.660
As 2a 0.225 0.500 0.106
As 2a 0.281 0.500 0.272
As 2a 0.441 0.500 0.770
As 2a 0.191 0.500 0.013
As 2a 0.027 0.500 0.515
As 2a 0.389 0.500 0.604
Se 2a 0.418 0.000 0.185
Se 2a 0.474 0.000 0.351
Se 2a 0.134 0.500 0.849
Se 2a 0.496 0.500 0.934
Se 2a 0.336 0.500 0.437
Se 2a 0.080 0.500 0.683
Na has 6 As/Se at 3.00–3.17 Å; Zn has 3 or 4 As/Se at 2.37–2.56 Å.
By those neighbours, the Na polyhedra share edges with one another and form sheets; the Zn polyhedra share corners with one another and form sheets. All the bonds between cations and anions together form a three-dimensional network.

A calculation below may use another cell or other axes, or relax the structure again.

## Charges and bonding of NaZn2AsSe in polymorph F2-2

It is one ordered structure, in space group Cm.

Bader's analysis divides space at the surfaces across which the electron density has no gradient, so that each nucleus has a basin. The basins were found in the density of all electrons, rebuilt from the projector-augmented waves, with the weights of Yu and Trinkle in critic2. The smooth valence density was then added up in them, since a grid can't resolve the cusps at the nuclei.

The cell has 30 atoms, and these vectors in Å, which fix the axes x, y and z and all fractional coordinates: a₁ = (0.0000, -4.0981, 0.0000); a₂ = (-3.5491, 2.0490, -0.0012); a₃ = (-1.1911, 2.0490, -43.6941). The density is that of r²SCAN+rVV10 in VASP at 600 eV, on a 7×7×1 mesh of k-points, and is tabulated on a grid of 72×72×750 points.

```
       N       E                     dE             d eps       ncg     rms          rms(c)
DAV:   1    -0.313075691416E+03   -0.31308E+03   -0.90120E+00 13312   0.254E+01    0.329E+00
DAV:   2    -0.312759606119E+03    0.31609E+00   -0.22324E+00 12408   0.251E+01    0.127E+00
DAV:   3    -0.312747008109E+03    0.12598E-01   -0.45455E-01 13464   0.113E+01    0.542E-01
DAV:   4    -0.312746315815E+03    0.69229E-03   -0.11969E-01 14056   0.631E+00    0.219E-01
DAV:   5    -0.312747105854E+03   -0.79004E-03   -0.22707E-02 14560   0.177E+00    0.130E-01
DAV:   6    -0.312746628466E+03    0.47739E-03   -0.42810E-03 13888   0.937E-01    0.695E-02
DAV:   7    -0.312746012370E+03    0.61610E-03   -0.11633E-03 13024   0.550E-01    0.238E-02
DAV:   8    -0.312745860042E+03    0.15233E-03   -0.46687E-04 11536   0.285E-01    0.176E-02
DAV:   9    -0.312745830679E+03    0.29363E-04   -0.10908E-04 10832   0.129E-01    0.103E-02
DAV:  10    -0.312745790647E+03    0.40032E-04   -0.12510E-05  6576   0.706E-02    0.451E-03
DAV:  11    -0.312745779137E+03    0.11510E-04   -0.86829E-06  6488   0.501E-02    0.206E-03
DAV:  12    -0.312745776724E+03    0.24132E-05   -0.84219E-06  6200   0.339E-02
   1 F= -.31274578E+03 E0= -.31274578E+03  d E =-.720641E-13
```

This is critic2's table, with the atoms in order of atomic number. Volumes are in bohr³, each of 0.14818 Å³. The last column has the valence electrons in each basin, and the columns cp, ncp and mult, which label the sites, aren't used. Nor are Pop and Lap, the sums of the whole density and its Laplacian, which the cusps spoil.

```
* Integrated atomic properties
# Integrable properties 1 to 4
# Id   cp   ncp   Name  Z   mult     Volume            Pop             Lap          electrons
  1    1    1      Na   11  --   6.41588251E+01  1.00999137E+01 -5.75720089E-02  6.15093591E+00
  2    2    2      Na   11  --   6.50601970E+01  1.03315193E+01 -3.56545147E-01  6.14586197E+00
  3    3    3      Na   11  --   6.50094204E+01  1.01386483E+01 -4.73219962E-02  6.14605630E+00
  4    4    4      Na   11  --   6.60332080E+01  1.01008142E+01 -1.35501415E-01  6.15310481E+00
  5    5    5      Na   11  --   6.29127184E+01  1.01841805E+01 -1.61473693E-01  6.15743228E+00
  6    6    6      Na   11  --   6.39885034E+01  1.01077206E+01 -3.33175265E-03  6.15167755E+00
  7    7    7      Zn   30  --   1.20503872E+02  2.83162652E+01  4.28239506E-02  1.15347040E+01
  8    8    8      Zn   30  --   1.01840450E+02  2.83223745E+01  2.88788484E-01  1.12763330E+01
  9    9    9      Zn   30  --   1.08496822E+02  2.89250227E+01 -3.59446328E-01  1.14782852E+01
  10   10   10     Zn   30  --   1.02857571E+02  2.83452766E+01  4.47487926E-02  1.12670989E+01
  11   11   11     Zn   30  --   1.08375162E+02  3.07518877E+01 -4.95214377E+00  1.14778790E+01
  12   12   12     Zn   30  --   1.02785196E+02  2.82117561E+01  8.81093616E-03  1.12673292E+01
  13   13   13     Zn   30  --   1.02347567E+02  2.84241684E+01  7.02593573E-02  1.12705759E+01
  14   14   14     Zn   30  --   1.10897355E+02  2.86736791E+01 -3.95865624E-01  1.14799009E+01
  15   15   15     Zn   30  --   1.02174901E+02  2.86431149E+01  6.28498801E-01  1.12654630E+01
  16   16   16     Zn   30  --   1.07998074E+02  2.87630359E+01  1.44681640E+00  1.14747826E+01
  17   17   17     Zn   30  --   1.08822190E+02  2.94689590E+01 -2.47719247E+00  1.14801781E+01
  18   18   18     Zn   30  --   1.02925882E+02  3.06673424E+01  6.81400004E-01  1.12682137E+01
  19   19   19     As   33  --   2.00806588E+02  3.28506012E+01 -2.39273326E-01  1.59806810E+01
  20   20   20     As   33  --   2.05078753E+02  3.37998909E+01 -8.12655901E-02  1.60277033E+01
  21   21   21     As   33  --   2.04970938E+02  3.30344156E+01  4.99430667E+00  1.60277520E+01
  22   22   22     As   33  --   2.06138084E+02  3.27982775E+01  4.83453225E-01  1.60379311E+01
  23   23   23     As   33  --   2.03547052E+02  3.48863551E+01 -1.90446152E+00  1.60415285E+01
  24   24   24     As   33  --   2.03099449E+02  3.35226226E+01  1.90082958E+00  1.60239279E+01
  25   25   25     Se   34  --   2.34808585E+02  3.45154493E+01  3.69774490E-02  7.05396289E+00
  26   26   26     Se   34  --   2.33295896E+02  3.79290611E+01  3.37961027E-01  7.07734168E+00
  27   27   27     Se   34  --   2.33145800E+02  3.37599927E+01 -1.39381162E-01  7.07732700E+00
  28   28   28     Se   34  --   2.32447871E+02  3.37621888E+01 -8.03884135E-02  7.06562983E+00
  29   29   29     Se   34  --   2.32640941E+02  3.42193611E+01  2.85381011E-01  7.06574099E+00
  30   30   30     Se   34  --   2.31486722E+02  3.42616504E+01  1.40108531E-01  7.07466025E+00
------------------------------------------------------------------------------------------------
  Sum                            4.28865459E+03  8.17815545E+02  7.89196486E-12  3.11999999E+02
```

critic2 took 12.8 s, reading the grids included, with 16 threads (AMD EPYC).

The basins hold 312.000 of the cell's 312 valence electrons, and fill 635.51 of its 635.51 Å³. An atom's charge is the valence count that the calculation gives it, less the electrons N in its basin. Its radius is that of a sphere of the basin's volume.

| Site | Atoms | Fractional position | Valence | N | Charge (e) | Volume (Å³) | Radius (Å) |
| --- | --- | --- | --- | --- | --- | --- | --- |
| Na1 | 1 | 0.902 0.031 0.773 | 7 | 6.151 | +0.849 | 9.51 | 1.31 |
| Na2 | 1 | 0.845 0.083 0.607 | 7 | 6.146 | +0.854 | 9.64 | 1.32 |
| Na3 | 1 | 0.686 0.263 0.109 | 7 | 6.146 | +0.854 | 9.63 | 1.32 |
| Na4 | 1 | 0.626 0.310 0.942 | 7 | 6.153 | +0.847 | 9.79 | 1.33 |
| Na5 | 1 | 0.792 0.143 0.441 | 7 | 6.157 | +0.843 | 9.32 | 1.31 |
| Na6 | 1 | 0.741 0.206 0.275 | 7 | 6.152 | +0.848 | 9.48 | 1.31 |
| Zn1 | 1 | 0.941 0.992 0.890 | 12 | 11.535 | +0.465 | 17.86 | 1.62 |
| Zn2 | 1 | 0.256 0.675 0.837 | 12 | 11.276 | +0.724 | 15.09 | 1.53 |
| Zn3 | 1 | 0.550 0.380 0.720 | 12 | 11.478 | +0.522 | 16.08 | 1.57 |
| Zn4 | 1 | 0.200 0.728 0.672 | 12 | 11.267 | +0.733 | 15.24 | 1.54 |
| Zn5 | 1 | 0.390 0.557 0.222 | 12 | 11.478 | +0.522 | 16.06 | 1.57 |
| Zn6 | 1 | 0.040 0.907 0.174 | 12 | 11.267 | +0.733 | 15.23 | 1.54 |
| Zn7 | 1 | 0.330 0.616 0.044 | 12 | 11.271 | +0.729 | 15.17 | 1.54 |
| Zn8 | 1 | 0.979 0.962 0.996 | 12 | 11.480 | +0.520 | 16.43 | 1.58 |
| Zn9 | 1 | 0.490 0.440 0.541 | 12 | 11.265 | +0.735 | 15.14 | 1.53 |
| Zn10 | 1 | 0.142 0.790 0.494 | 12 | 11.475 | +0.525 | 16.00 | 1.56 |
| Zn11 | 1 | 0.442 0.496 0.388 | 12 | 11.480 | +0.520 | 16.13 | 1.57 |
| Zn12 | 1 | 0.094 0.848 0.340 | 12 | 11.268 | +0.732 | 15.25 | 1.54 |
| As1 | 1 | 0.275 0.657 0.894 | 15 | 15.981 | -0.981 | 29.76 | 1.92 |
| As2 | 1 | 0.219 0.711 0.728 | 15 | 16.028 | -1.028 | 30.39 | 1.94 |
| As3 | 1 | 0.059 0.888 0.230 | 15 | 16.028 | -1.028 | 30.37 | 1.94 |
| As4 | 1 | 0.309 0.631 0.987 | 15 | 16.038 | -1.038 | 30.55 | 1.94 |
| As5 | 1 | 0.473 0.460 0.485 | 15 | 16.041 | -1.041 | 30.16 | 1.93 |
| As6 | 1 | 0.111 0.826 0.396 | 15 | 16.024 | -1.024 | 30.10 | 1.93 |
| Se1 | 1 | 0.582 0.349 0.815 | 6 | 7.054 | -1.054 | 34.80 | 2.03 |
| Se2 | 1 | 0.526 0.402 0.649 | 6 | 7.077 | -1.077 | 34.57 | 2.02 |
| Se3 | 1 | 0.366 0.581 0.151 | 6 | 7.077 | -1.077 | 34.55 | 2.02 |
| Se4 | 1 | 0.004 0.942 0.066 | 6 | 7.066 | -1.066 | 34.45 | 2.02 |
| Se5 | 1 | 0.164 0.765 0.563 | 6 | 7.066 | -1.066 | 34.47 | 2.02 |
| Se6 | 1 | 0.420 0.523 0.317 | 6 | 7.075 | -1.075 | 34.30 | 2.02 |

For an error bar the charges were found again in r²SCAN with lighter settings: 500 eV, a 3×3×1 mesh, a grid of 60×60×640 points and no rVV10.

```
* Integrated atomic properties
# Integrable properties 1 to 4
# Id   cp   ncp   Name  Z   mult     Volume            Pop             Lap          electrons
  1    1    1      Na   11  --   6.42418669E+01  1.00719632E+01  3.37488700E-01  6.14564896E+00
  2    2    2      Na   11  --   6.51350751E+01  1.00833082E+01  1.99289421E-01  6.14099887E+00
  3    3    3      Na   11  --   6.50775651E+01  1.01679801E+01  2.30417013E-01  6.14108922E+00
  4    4    4      Na   11  --   6.62110757E+01  1.01159385E+01  4.02150468E-01  6.14900765E+00
  5    5    5      Na   11  --   6.30115358E+01  1.00805101E+01  2.70803720E-01  6.15269583E+00
  6    6    6      Na   11  --   6.40715278E+01  1.01636715E+01  2.08081574E-01  6.14682343E+00
  7    7    7      Zn   30  --   1.17187576E+02  2.81110691E+01 -2.32159120E+00  1.14647685E+01
  8    8    8      Zn   30  --   1.00982728E+02  2.79663058E+01  3.98045673E-01  1.12525800E+01
  9    9    9      Zn   30  --   1.05614413E+02  3.19810462E+01 -8.19993877E+00  1.14114483E+01
  10   10   10     Zn   30  --   1.02130863E+02  2.91426497E+01 -9.17013173E-01  1.12456511E+01
  11   11   11     Zn   30  --   1.05487412E+02  2.83514695E+01 -1.00261254E+00  1.14109091E+01
  12   12   12     Zn   30  --   1.02059668E+02  2.80658476E+01 -7.89817360E-02  1.12461656E+01
  13   13   13     Zn   30  --   1.01576383E+02  3.49338182E+01 -3.54724253E+00  1.12483466E+01
  14   14   14     Zn   30  --   1.07748103E+02  2.87706478E+01  6.86195410E-02  1.14123614E+01
  15   15   15     Zn   30  --   1.01421751E+02  2.79502380E+01 -9.73996836E-02  1.12438578E+01
  16   16   16     Zn   30  --   1.05087454E+02  2.86733541E+01 -7.80552240E-01  1.14078024E+01
  17   17   17     Zn   30  --   1.05863547E+02  2.80419428E+01 -1.58011732E-01  1.14126762E+01
  18   18   18     Zn   30  --   1.02194056E+02  2.80255003E+01  7.36686794E-02  1.12470243E+01
  19   19   19     As   33  --   2.03580747E+02  3.31568060E+01  2.83374847E+00  1.60463284E+01
  20   20   20     As   33  --   2.07565893E+02  3.28282908E+01  8.28786625E+00  1.60902177E+01
  21   21   21     As   33  --   2.07445208E+02  3.27712002E+01  4.02100764E-01  1.60904811E+01
  22   22   22     As   33  --   2.08885072E+02  3.37385404E+01  8.49863865E-01  1.61033067E+01
  23   23   23     As   33  --   2.06078323E+02  3.26194854E+01  5.89948954E-01  1.61054305E+01
  24   24   24     As   33  --   2.05589504E+02  3.26466707E+01 -2.92588815E-02  1.60873801E+01
  25   25   25     Se   34  --   2.36033441E+02  5.29119257E+01 -1.00394495E+00  7.08738061E+00
  26   26   26     Se   34  --   2.34361010E+02  3.36012371E+01  4.27238979E-01  7.10683228E+00
  27   27   27     Se   34  --   2.34208339E+02  4.94730129E+01  6.24206261E-01  7.10684229E+00
  28   28   28     Se   34  --   2.33541475E+02  3.38946539E+01  2.32930580E+00  7.09557136E+00
  29   29   29     Se   34  --   2.33711041E+02  3.44490134E+01 -7.79280189E-02  7.09535724E+00
  30   30   30     Se   34  --   2.32551941E+02  3.50296641E+01 -3.18368687E-01  7.10502019E+00
------------------------------------------------------------------------------------------------
  Sum                            4.28865459E+03  8.47817761E+02 -8.79413209E-12  3.12000004E+02
```

critic2 took 6.5 s, reading the grids included, with 16 threads (Intel(R) Xeon(R) Processor).

Then they were found with those settings in the hybrid HSE06.

```
       N       E                     dE             d eps       ncg     rms          rms(c)
DAV:   1    -0.101485441572E+03   -0.10149E+03   -0.94311E+00  2724   0.323E+01    0.474E+00
DAV:   2    -0.101603455774E+03   -0.11801E+00   -0.13894E+00  2796   0.598E+00    0.388E+00
DAV:   3    -0.101581250315E+03    0.22205E-01   -0.65456E-02  2460   0.281E+00    0.287E+00
DAV:   4    -0.101572383019E+03    0.88673E-02   -0.18107E-02  2328   0.127E+00    0.204E+00
DAV:   5    -0.101568295583E+03    0.40874E-02   -0.33731E-03  1584   0.435E-01    0.146E+00
DAV:   6    -0.101566027277E+03    0.22683E-02   -0.13752E-03  1272   0.231E-01    0.108E+00
DAV:   7    -0.101564758341E+03    0.12689E-02   -0.92441E-04  1140   0.197E-01    0.753E-01
DAV:   8    -0.101564062677E+03    0.69566E-03   -0.48869E-04  1080   0.198E-01    0.554E-01
DAV:   9    -0.101563692398E+03    0.37028E-03   -0.47940E-04  1080   0.154E-01    0.404E-01
DAV:  10    -0.101563495610E+03    0.19679E-03   -0.37304E-04  1080   0.169E-01    0.292E-01
DAV:  11    -0.101563396506E+03    0.99104E-04   -0.29733E-04  1080   0.128E-01    0.208E-01
DAV:  12    -0.101563348598E+03    0.47908E-04   -0.22834E-04  1080   0.125E-01    0.147E-01
DAV:  13    -0.101563325905E+03    0.22693E-04   -0.15772E-04  1008   0.106E-01    0.102E-01
DAV:  14    -0.101563316860E+03    0.90448E-05   -0.11791E-04  1008   0.829E-02
   1 F= -.10156332E+03 E0= -.10156332E+03  d E =-.105817E-11
```

```
* Integrated atomic properties
# Integrable properties 1 to 4
# Id   cp   ncp   Name  Z   mult     Volume            Pop             Lap          electrons
  1    1    1      Na   11  --   6.44191631E+01  1.00790298E+01  5.11519843E-01  6.15232226E+00
  2    2    2      Na   11  --   6.53557445E+01  1.00891110E+01  3.82951106E-01  6.14662058E+00
  3    3    3      Na   11  --   6.52993361E+01  1.01737716E+01  2.78496557E-01  6.14677064E+00
  4    4    4      Na   11  --   6.64023687E+01  1.01240879E+01  4.06333980E-01  6.15675578E+00
  5    5    5      Na   11  --   6.31432585E+01  1.00889174E+01  6.02104467E-01  6.16061063E+00
  6    6    6      Na   11  --   6.42512072E+01  1.01708232E+01  3.81596867E-01  6.15364330E+00
  7    7    7      Zn   30  --   1.15054555E+02  2.80827357E+01 -2.11453885E+00  1.14370551E+01
  8    8    8      Zn   30  --   9.99895619E+01  2.79497187E+01  3.58949862E-01  1.12361826E+01
  9    9    9      Zn   30  --   1.04111545E+02  3.19600277E+01 -7.90361571E+00  1.13908146E+01
  10   10   10     Zn   30  --   1.00858208E+02  2.91241110E+01 -9.17502774E-01  1.12274406E+01
  11   11   11     Zn   30  --   1.03995143E+02  2.83305770E+01 -1.48225928E+00  1.13904488E+01
  12   12   12     Zn   30  --   1.00780963E+02  2.80470474E+01 -8.41777596E-02  1.12277753E+01
  13   13   13     Zn   30  --   1.00312291E+02  3.49150519E+01 -3.42334166E+00  1.12301580E+01
  14   14   14     Zn   30  --   1.06150724E+02  2.87496695E+01 -2.94613984E-01  1.13917887E+01
  15   15   15     Zn   30  --   1.00166182E+02  2.79319489E+01 -7.70938043E-02  1.12258459E+01
  16   16   16     Zn   30  --   1.03590761E+02  2.86527072E+01 -9.71737258E-01  1.13874278E+01
  17   17   17     Zn   30  --   1.04342858E+02  2.80211698E+01 -1.18516136E-01  1.13922372E+01
  18   18   18     Zn   30  --   1.00912028E+02  2.80068723E+01  7.50212112E-02  1.12286239E+01
  19   19   19     As   33  --   2.05645117E+02  3.31837523E+01  2.60673538E+00  1.60724820E+01
  20   20   20     As   33  --   2.09283970E+02  3.28501058E+01  7.73455686E+00  1.61110391E+01
  21   21   21     As   33  --   2.09173267E+02  3.27931487E+01  4.02804459E-01  1.61116130E+01
  22   22   22     As   33  --   2.10705495E+02  3.37609075E+01  1.25379018E+00  1.61248261E+01
  23   23   23     As   33  --   2.07786893E+02  3.26414708E+01  5.62805679E-01  1.61263802E+01
  24   24   24     As   33  --   2.07333181E+02  3.26693160E+01 -1.54345776E-01  1.61090798E+01
  25   25   25     Se   34  --   2.36845826E+02  5.29240572E+01 -8.33120272E-01  7.09927227E+00
  26   26   26     Se   34  --   2.35238171E+02  3.36119596E+01  2.97452040E-01  7.11735297E+00
  27   27   27     Se   34  --   2.35084637E+02  4.94834093E+01  7.08464417E-01  7.11739842E+00
  28   28   28     Se   34  --   2.34425972E+02  3.39052901E+01  2.22318125E+00  7.10632013E+00
  29   29   29     Se   34  --   2.34581527E+02  3.44597102E+01 -1.86764019E-01  7.10589736E+00
  30   30   30     Se   34  --   2.33414638E+02  3.50406536E+01 -2.25136868E-01  7.11582085E+00
------------------------------------------------------------------------------------------------
  Sum                            4.28865459E+03  8.47821159E+02  2.30068742E-12  3.12000004E+02
```

The error bar is the root of the sum of the squares of the two changes in each element's mean. It covers the settings and the choice between these two functionals, and not the choice of how to divide space.

| Element | First run (e) | Lighter settings (e) | HSE06 (e) | ± |
| --- | --- | --- | --- | --- |
| Na | +0.849 | +0.854 | +0.847 | 0.008 |
| Zn | +0.622 | +0.666 | +0.686 | 0.049 |
| As | -1.023 | -1.087 | -1.109 | 0.068 |
| Se | -1.069 | -1.099 | -1.110 | 0.032 |

Hirshfeld's rule divides space otherwise. It shares the density at each point among the atoms in proportion to their free, neutral densities, and usually gives smaller charges. Here it was applied to the smooth valence density of the first run.

```
* Integrated atomic properties
# Integrable properties 1 to 4
# Id   cp   ncp   Name  Z   mult     Volume            Pop             Lap          electrons
  1    1    1      Na   11  --   1.28861881E+02  1.08119367E+01  1.05116021E+00  6.85969716E+00
  2    2    2      Na   11  --   1.36466254E+02  1.10499639E+01  1.15128562E+00  6.84540964E+00
  3    3    3      Na   11  --   1.36290068E+02  1.08572402E+01  1.13524301E+00  6.84571835E+00
  4    4    4      Na   11  --   1.28962982E+02  1.07951065E+01  9.62184340E-01  6.85866872E+00
  5    5    5      Na   11  --   1.21156032E+02  1.08888365E+01  9.61715449E-01  6.87490387E+00
  6    6    6      Na   11  --   1.28594712E+02  1.08188686E+01  1.05006978E+00  6.85945369E+00
  7    7    7      Zn   30  --   1.30844113E+02  2.86025429E+01 -5.02419823E-01  1.18532986E+01
  8    8    8      Zn   30  --   1.29172656E+02  2.88286461E+01 -3.45084015E-02  1.17780639E+01
  9    9    9      Zn   30  --   1.25024992E+02  2.92747675E+01 -4.19752353E-01  1.18580167E+01
  10   10   10     Zn   30  --   1.29454669E+02  2.88525729E+01 -1.51249330E-02  1.17711031E+01
  11   11   11     Zn   30  --   1.24888480E+02  3.11022247E+01 -4.44839831E-01  1.18581044E+01
  12   12   12     Zn   30  --   1.29346132E+02  2.87189565E+01 -3.39416334E-02  1.17712130E+01
  13   13   13     Zn   30  --   1.28744745E+02  2.89308157E+01 -3.76278930E-02  1.17736149E+01
  14   14   14     Zn   30  --   1.25392473E+02  2.90248484E+01 -4.17595163E-01  1.18602040E+01
  15   15   15     Zn   30  --   1.28727863E+02  2.91522743E+01 -3.10742969E-02  1.17709506E+01
  16   16   16     Zn   30  --   1.24004588E+02  2.91162317E+01 -4.02888860E-01  1.18572241E+01
  17   17   17     Zn   30  --   1.24752561E+02  2.98150407E+01 -4.36340493E-01  1.18563345E+01
  18   18   18     Zn   30  --   1.29341370E+02  3.11731127E+01 -5.52815805E-02  1.17706555E+01
  19   19   19     As   33  --   1.57696453E+02  3.21387105E+01  1.52944328E-01  1.52227875E+01
  20   20   20     As   33  --   1.58455194E+02  3.30539480E+01  1.21904275E-01  1.52353880E+01
  21   21   21     As   33  --   1.58413930E+02  3.22882681E+01  1.43570621E-01  1.52352906E+01
  22   22   22     As   33  --   1.58797517E+02  3.20471967E+01  1.03140313E-01  1.52416221E+01
  23   23   23     As   33  --   1.57143898E+02  3.41268420E+01  7.98397670E-02  1.52362333E+01
  24   24   24     As   33  --   1.57229935E+02  3.27746564E+01  1.29456573E-01  1.52297758E+01
  25   25   25     Se   34  --   1.73516848E+02  3.37221334E+01 -6.86461904E-01  6.28347558E+00
  26   26   26     Se   34  --   1.71817975E+02  3.71119840E+01 -7.34988068E-01  6.28313092E+00
  27   27   27     Se   34  --   1.71734009E+02  3.29427856E+01 -6.99109907E-01  6.28300229E+00
  28   28   28     Se   34  --   1.71637245E+02  3.29488417E+01 -6.92875766E-01  6.27513167E+00
  29   29   29     Se   34  --   1.71682193E+02  3.34057608E+01 -6.95835454E-01  6.27498609E+00
  30   30   30     Se   34  --   1.70502824E+02  3.34404311E+01 -7.01847923E-01  6.27654002E+00
------------------------------------------------------------------------------------------------
  Sum                            4.28865459E+03  8.17815545E+02 -1.78696946E-10  3.11999999E+02
```

critic2 took 31.8 s, reading the grids included, with 16 threads (AMD EPYC).

| Element | Valence | Mean N | Hirshfeld charge (e) | Bader charge (e) |
| --- | --- | --- | --- | --- |
| Na | 7 | 6.857 | +0.143 | +0.849 |
| Zn | 12 | 11.815 | +0.185 | +0.622 |
| As | 15 | 15.234 | -0.234 | -1.023 |
| Se | 6 | 6.279 | -0.279 | -1.069 |

The nominal charges are oxidation states that were assumed with the composition, and not calculated, so they need not be this structure's. Against them the mean Bader charges are Na +0.85 for +1 (85%), Zn +0.62 for +2 (31%), As -1.02 for -3 (34%) and Se -1.07 for -2 (53%).

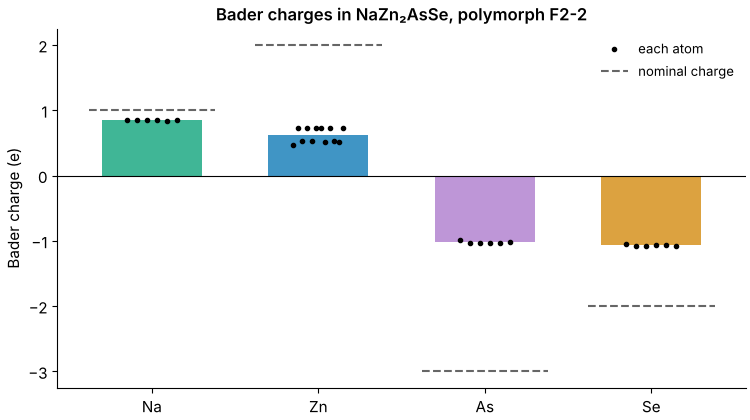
The Bader charge of each atom (dots) and each element's mean (bars), with the assumed nominal charges (dashed).

Neighbours are pairs with no third atom in the sphere that they span, and within 1.2 times either atom's nearest distance, with each distance scaled by the two covalent radii. A contact with under a fifth of the density of the densest one between the same elements is left out, as is one whose line dips twice. Along each pair's straight line the density of all electrons was interpolated, and its least value found. That lies close to the bond critical point of an unbent bond. It is low where closed shells touch, and higher where electrons are shared. Its place divides the distance into two radii.

| Pair | Distance (Å) | In the cell | Least density (e/Å³) | First radius (Å) | Second radius (Å) |
| --- | --- | --- | --- | --- | --- |
| Zn1–As1 | 2.372 | 3 | 0.491 | 1.09 | 1.28 |
| Zn3–As2 | 2.390 | 3 | 0.474 | 1.10 | 1.29 |
| Zn5–As3 | 2.390 | 1 | 0.474 | 1.10 | 1.29 |
| Zn11–As6 | 2.390 | 3 | 0.474 | 1.10 | 1.29 |
| Zn5–As3 | 2.391 | 2 | 0.474 | 1.10 | 1.29 |
| Zn8–As4 | 2.398 | 3 | 0.466 | 1.10 | 1.29 |
| Zn10–As5 | 2.398 | 3 | 0.468 | 1.10 | 1.29 |
| Zn4–As2 | 2.454 | 1 | 0.419 | 1.13 | 1.33 |
| Zn6–As3 | 2.454 | 1 | 0.419 | 1.13 | 1.33 |
| Zn12–As6 | 2.455 | 1 | 0.419 | 1.13 | 1.33 |
| Zn7–As4 | 2.460 | 1 | 0.415 | 1.13 | 1.33 |
| Zn9–As5 | 2.461 | 1 | 0.413 | 1.13 | 1.33 |
| Zn2–As1 | 2.484 | 1 | 0.397 | 1.14 | 1.34 |
| Zn2–Se1 | 2.545 | 3 | 0.357 | 1.12 | 1.43 |
| Zn7–Se4 | 2.557 | 1 | 0.347 | 1.13 | 1.43 |
| Zn9–Se5 | 2.557 | 3 | 0.348 | 1.13 | 1.43 |
| Zn7–Se4 | 2.558 | 2 | 0.347 | 1.13 | 1.43 |
| Zn12–Se6 | 2.561 | 2 | 0.345 | 1.13 | 1.43 |
| Zn4–Se2 | 2.562 | 3 | 0.345 | 1.13 | 1.43 |
| Zn6–Se3 | 2.562 | 3 | 0.345 | 1.13 | 1.43 |
| Zn12–Se6 | 2.562 | 1 | 0.344 | 1.13 | 1.43 |
| Zn8–Se4 | 3.040 | 1 | 0.138 | 1.34 | 1.70 |
| Zn10–Se5 | 3.041 | 1 | 0.138 | 1.34 | 1.70 |
| Na2–Se2 | 3.000 | 1 | 0.071 | 1.17 | 1.83 |
| Na6–Se6 | 3.001 | 2 | 0.071 | 1.17 | 1.83 |
| Na2–Se2 | 3.002 | 2 | 0.071 | 1.17 | 1.83 |
| Na3–Se3 | 3.003 | 2 | 0.071 | 1.17 | 1.83 |
| Na3–Se3 | 3.004 | 1 | 0.071 | 1.17 | 1.83 |
| Na6–Se6 | 3.011 | 1 | 0.070 | 1.17 | 1.84 |
| Na1–Se1 | 3.014 | 2 | 0.069 | 1.18 | 1.84 |
| Na1–Se1 | 3.016 | 1 | 0.069 | 1.18 | 1.84 |
| Na3–Se4 | 3.022 | 1 | 0.068 | 1.18 | 1.84 |
| Na2–Se5 | 3.029 | 2 | 0.067 | 1.18 | 1.85 |
| Na3–Se4 | 3.030 | 2 | 0.067 | 1.18 | 1.85 |
| Na2–Se5 | 3.033 | 1 | 0.066 | 1.18 | 1.85 |
| Na5–As5 | 3.045 | 2 | 0.070 | 1.19 | 1.86 |
| Na5–As5 | 3.049 | 1 | 0.069 | 1.19 | 1.86 |
| Na1–As2 | 3.072 | 1 | 0.067 | 1.20 | 1.87 |
| Na5–As6 | 3.073 | 2 | 0.066 | 1.20 | 1.87 |
| Na6–As3 | 3.074 | 1 | 0.066 | 1.20 | 1.88 |
| Na6–As3 | 3.075 | 2 | 0.066 | 1.20 | 1.88 |
| Na1–As2 | 3.079 | 2 | 0.066 | 1.20 | 1.88 |
| Na5–As6 | 3.080 | 1 | 0.065 | 1.20 | 1.88 |
| Na4–As4 | 3.082 | 1 | 0.066 | 1.20 | 1.88 |
| Na4–As4 | 3.096 | 2 | 0.064 | 1.21 | 1.89 |
| Na4–As1 | 3.162 | 2 | 0.059 | 1.20 | 1.96 |
| Na4–As1 | 3.172 | 1 | 0.058 | 1.21 | 1.97 |
| Na4–Zn1 | 3.271 | 1 | 0.044 | 1.28 | 2.00 |
| Na4–Zn1 | 3.280 | 2 | 0.044 | 1.28 | 2.00 |
| Na5–Zn11 | 3.296 | 1 | 0.045 | 1.29 | 2.01 |
| Na1–Zn3 | 3.298 | 2 | 0.045 | 1.29 | 2.01 |
| Na5–Zn11 | 3.303 | 2 | 0.045 | 1.29 | 2.01 |
| Na5–Zn10 | 3.303 | 1 | 0.046 | 1.29 | 2.01 |
| Na6–Zn5 | 3.303 | 2 | 0.045 | 1.29 | 2.01 |
| Na6–Zn5 | 3.304 | 1 | 0.045 | 1.29 | 2.02 |
| Na1–Zn3 | 3.305 | 1 | 0.045 | 1.29 | 2.02 |
| Na5–Zn10 | 3.307 | 2 | 0.046 | 1.29 | 2.02 |
| Na4–Zn8 | 3.352 | 2 | 0.044 | 1.31 | 2.04 |
| Na4–Zn8 | 3.365 | 1 | 0.043 | 1.31 | 2.05 |

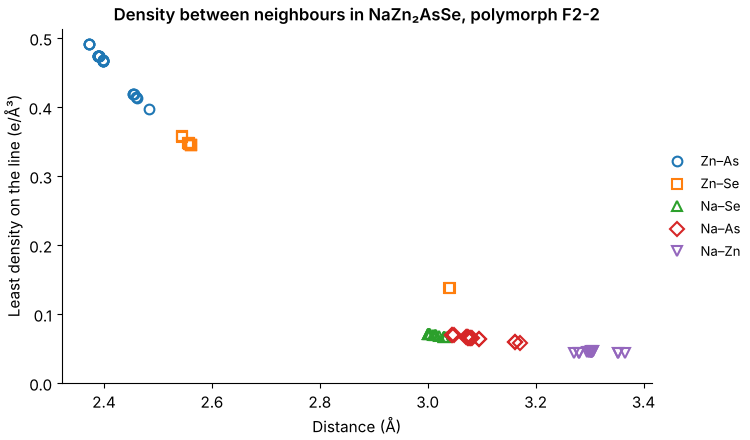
The least electron density on the straight line between each pair of neighbours, against their distance.

This is the density in e/Å³ along the densest contact of each pair of elements, against the share of the way from the first atom to the second.

| Share | Zn–As, 2.37 Å | Zn–Se, 2.54 Å | Na–Se, 3.00 Å | Na–As, 3.05 Å | Na–Zn, 3.30 Å |
| --- | --- | --- | --- | --- | --- |
| 0.15 | 27.5 | 22.2 | 5.2 | 4.93 | 3.64 |
| 0.20 | 9.78 | 7.2 | 1.6 | 1.49 | 0.994 |
| 0.25 | 3.48 | 2.45 | 0.505 | 0.465 | 0.289 |
| 0.30 | 1.44 | 0.997 | 0.179 | 0.165 | 0.1 |
| 0.35 | 0.769 | 0.533 | 0.0864 | 0.0822 | 0.0527 |
| 0.40 | 0.551 | 0.386 | 0.0718 | 0.0704 | 0.0464 |
| 0.45 | 0.493 | 0.358 | 0.0895 | 0.0869 | 0.0533 |
| 0.50 | 0.509 | 0.396 | 0.13 | 0.122 | 0.0677 |
| 0.55 | 0.579 | 0.481 | 0.198 | 0.179 | 0.0904 |
| 0.60 | 0.685 | 0.62 | 0.306 | 0.265 | 0.126 |
| 0.65 | 0.87 | 0.825 | 0.474 | 0.399 | 0.188 |
| 0.70 | 1.29 | 1.15 | 0.729 | 0.597 | 0.324 |
| 0.75 | 2.65 | 1.92 | 1.15 | 0.982 | 0.691 |
| 0.80 | 7.98 | 5.1 | 2.39 | 2.32 | 2.04 |
| 0.85 | 28.3 | 20.5 | 9.47 | 9.6 | 8.11 |

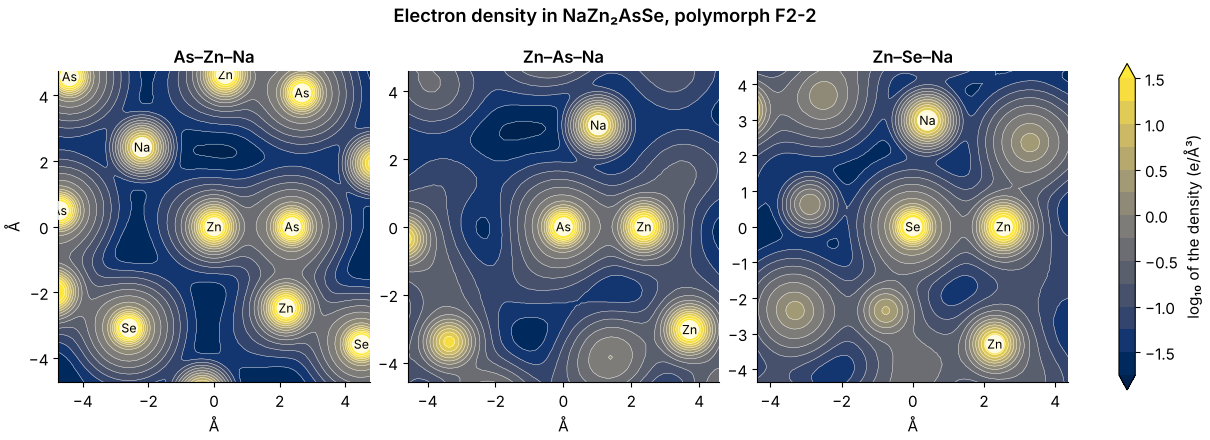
The density of all electrons in planes through As–Zn–Na, Zn–As–Na and Zn–Se–Na, with contours a quarter of a decade apart. Atoms within 0.35 Å of a plane are labelled.

The electron localisation function, ELF, is near 1 where electrons pair, 0.5 in a uniform gas, and near 0 between closed shells. It was found from the smooth valence orbitals on a grid of 28×28×270 points, so it is only qualitative near a nucleus, and means nothing inside the cores. These are its values along the same lines.

| Share | Zn–As | Zn–Se | Na–Se | Na–As | Na–Zn |
| --- | --- | --- | --- | --- | --- |
| 0.25 | 0.11 | 0.12 | 0.29 | 0.28 | 0.20 |
| 0.30 | 0.19 | 0.17 | 0.08 | 0.07 | 0.03 |
| 0.35 | 0.24 | 0.17 | 0.02 | 0.02 | 0.01 |
| 0.40 | 0.28 | 0.19 | 0.03 | 0.04 | 0.03 |
| 0.45 | 0.41 | 0.35 | 0.21 | 0.21 | 0.08 |
| 0.50 | 0.62 | 0.61 | 0.56 | 0.53 | 0.14 |
| 0.55 | 0.73 | 0.78 | 0.75 | 0.69 | 0.19 |
| 0.60 | 0.77 | 0.85 | 0.82 | 0.73 | 0.22 |
| 0.65 | 0.77 | 0.87 | 0.85 | 0.72 | 0.19 |
| 0.70 | 0.72 | 0.86 | 0.87 | 0.73 | 0.19 |
| 0.75 | 0.63 | 0.83 | 0.86 | 0.71 | 0.21 |

| Pair | Mean ELF where the density is least |
| --- | --- |
| Zn–As | 0.44 |
| Zn–Se | 0.28 |
| Na–Se | 0.02 |
| Na–As | 0.03 |
| Na–Zn | 0.02 |

Its maxima above 0.6 that lie over 0.45 Å from every nucleus mark bonding pairs, lone pairs, or the closed outer shell of an anion or a cation. One this close to a heavy atom can lie inside its core. In a void with almost no density the function is unreliable. Those over 0.5 Å beyond the nearest atom's covalent radius aren't listed. This is the highest beside each site.

| Nearest site | ELF | Fractional position | Distance (Å) | Next nearest | Its distance (Å) |
| --- | --- | --- | --- | --- | --- |
| Se1 | 0.91 | 0.571 0.357 0.796 | 0.84 | Na1 | 2.57 |
| Se5 | 0.90 | 0.179 0.750 0.585 | 0.95 | Na2 | 2.52 |
| Se4 | 0.90 | 0.000 0.929 0.085 | 0.84 | Na3 | 2.56 |
| Se2 | 0.90 | 0.536 0.429 0.630 | 0.85 | Na2 | 2.50 |
| Se6 | 0.90 | 0.429 0.536 0.296 | 0.92 | Na6 | 2.51 |
| Se3 | 0.90 | 0.357 0.571 0.130 | 0.96 | Na3 | 2.48 |
| As1 | 0.77 | 0.536 0.786 0.896 | 0.93 | Zn1 | 1.47 |
| As6 | 0.77 | 0.250 0.714 0.400 | 0.90 | Zn11 | 1.57 |
| As2 | 0.77 | 0.357 0.964 0.730 | 0.91 | Zn3 | 1.52 |
| As3 | 0.77 | 0.179 0.750 0.233 | 0.92 | Zn5 | 1.54 |
| As4 | 0.77 | 0.179 0.750 0.985 | 0.89 | Zn8 | 1.56 |
| As5 | 0.77 | 0.357 0.214 0.481 | 0.89 | Zn10 | 1.58 |

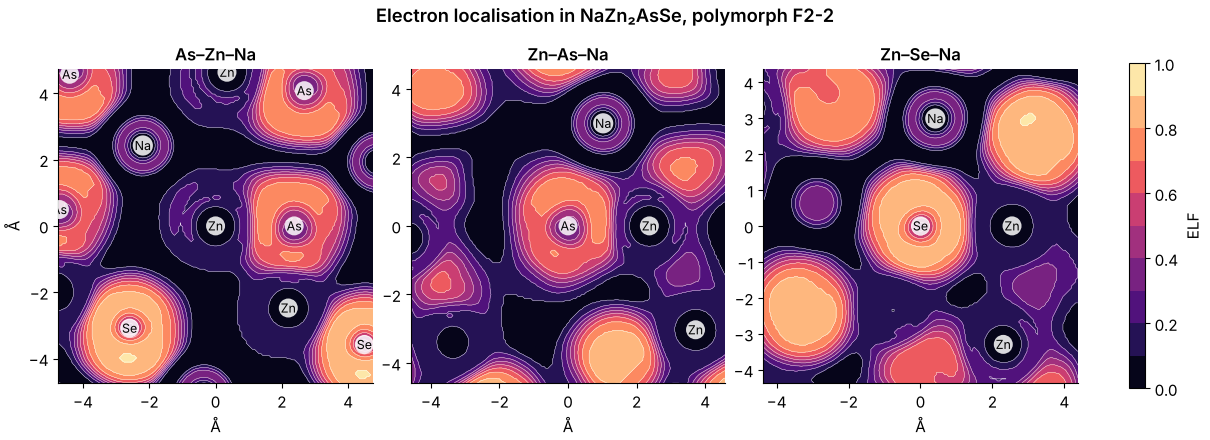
The electron localisation function of the valence electrons in planes through As–Zn–Na, Zn–As–Na and Zn–Se–Na. Atoms within 0.35 Å of a plane are labelled, and values inside their cores mean nothing. Any specks or ragged edges where the density is low are numerical noise.

VASP averages an electron's electrostatic energy in the smooth density over a small sphere round each nucleus. Between atoms of one element, a lower energy tends to bind the core electrons more tightly. It isn't a core level, which also feels exchange and correlation, and the true shape of the atom's own shells inside its sphere. So calculated core levels can split by more or less. These are VASP's values in eV, with the atoms in order of atomic number.

```
 average (electrostatic) potential at core
       1 -51.3662       2 -51.5003       3 -51.7266       4 -51.8603       5 -51.3953
       6 -51.5573       7 -71.3423       8 -71.2043       9 -70.9228      10 -71.1351
      11 -71.1349      12 -71.3559      13 -71.4720      14 -71.2813      15 -71.2379
      16 -71.0099      17 -71.0825      18 -71.2982      19 -38.0509      20 -37.6433
      21 -37.8551      22 -37.9879      23 -37.7276      24 -37.8058      25 -59.3638
      26 -59.3870      27 -59.6103      28 -59.7294      29 -59.4925      30 -59.5572
```

| Site | Energy at the core (eV) | Below the element's mean (eV) | Madelung potential of the Bader charges (V) | Of the nominal charges (V) |
| --- | --- | --- | --- | --- |
| Na1 | -51.366 | -0.20 | -6.61 | -12.14 |
| Na2 | -51.500 | -0.07 | -8.59 | -7.85 |
| Na3 | -51.727 | +0.16 | -8.58 | -5.95 |
| Na4 | -51.860 | +0.29 | -4.05 | -12.72 |
| Na5 | -51.395 | -0.17 | -4.64 | -14.79 |
| Na6 | -51.557 | -0.01 | -6.64 | -10.44 |
| Zn1 | -71.342 | +0.14 | -3.90 | -23.50 |
| Zn2 | -71.204 | 0.00 | -7.32 | -20.22 |
| Zn3 | -70.923 | -0.28 | -6.30 | -19.99 |
| Zn4 | -71.135 | -0.07 | -8.92 | -15.34 |
| Zn5 | -71.135 | -0.07 | -6.34 | -18.19 |
| Zn6 | -71.356 | +0.15 | -8.93 | -13.48 |
| Zn7 | -71.472 | +0.27 | -7.92 | -14.07 |
| Zn8 | -71.281 | +0.07 | -4.68 | -19.32 |
| Zn9 | -71.238 | +0.03 | -8.04 | -16.03 |
| Zn10 | -71.010 | -0.20 | -4.95 | -21.37 |
| Zn11 | -71.082 | -0.12 | -4.30 | -22.69 |
| Zn12 | -71.298 | +0.09 | -6.93 | -17.99 |
| As1 | -38.051 | +0.21 | +10.09 | +23.81 |
| As2 | -37.643 | -0.20 | +8.87 | +26.79 |
| As3 | -37.855 | +0.01 | +8.84 | +28.54 |
| As4 | -37.988 | +0.14 | +10.66 | +26.85 |
| As5 | -37.728 | -0.12 | +10.49 | +24.98 |
| As6 | -37.806 | -0.04 | +10.82 | +24.12 |
| Se1 | -59.364 | -0.16 | +9.27 | +16.18 |
| Se2 | -59.387 | -0.14 | +7.79 | +20.99 |
| Se3 | -59.610 | +0.09 | +7.78 | +22.88 |
| Se4 | -59.729 | +0.21 | +8.33 | +22.52 |
| Se5 | -59.492 | -0.03 | +8.29 | +20.57 |
| Se6 | -59.557 | +0.03 | +9.74 | +18.39 |

The Madelung potentials are Ewald sums over point charges at the other nuclei. A higher one binds electrons more tightly, but it leaves out the atom's own charge and the shapes of its neighbours, so it need not follow small shifts. Their energy, E = ½ Σ qV, is -3.33 eV per atom with the Bader charges and -20.28 with the nominal ones.

## Thermal expansion and heat capacity of polymorph F2-2

The phonons here are calculated in the learned interatomic potential that was used for the structure search.

A harmonic crystal doesn't expand. A real one does because its frequencies change with strain, so that straining it can lower the phonons' free energy at the cost of some elastic energy. Two routes are taken. The first expands to first order about the static structure, which gives every direction. The second finds the least of the free energy over several volumes, which also gives the bulk modulus against temperature, but it keeps the static shape of the cell at each volume. Neither includes the change of frequency that the phonons' own amplitudes bring.

### Polymorph F2-2

The structure (Cm, 30 atoms) was taken from DFT and relaxed again in the learned potential, since phonons need a structure at rest in the forces that are used. Its volume went from 21.184 to 21.374 Å³ per atom, a change of 0.9%, and the furthest that an atom moved within the cell was 0.032 Å. The conventional cell is then a = 7.110, b = 4.105 and c = 44.002 Å, with α = 90.0°, β = 93.1° and γ = 90.0°.

The force constants come from moving each of the 30 atoms of the primitive cell by ±0.02 Å along three axes, in a supercell of 630 atoms whose shortest repeat is 18.8 Å. On a mesh of 20×20×2 wave vectors, which avoids Γ, the frequencies reach 8.68 THz and average 4.29 THz. The lowest is 0.19 THz, so none is imaginary.

The mesh's modes are spread as follows, per atom of the crystal. Each mode is divided among the elements by their shares of its kinetic energy.

| Frequency (THz) | All | Na | Zn | As | Se |
| --- | --- | --- | --- | --- | --- |
| 0.00 to 0.29 | 0.0005 | 0.0000 | 0.0002 | 0.0001 | 0.0001 |
| 0.29 to 0.58 | 0.0034 | 0.0002 | 0.0015 | 0.0008 | 0.0009 |
| 0.58 to 0.87 | 0.0094 | 0.0006 | 0.0041 | 0.0022 | 0.0025 |
| 0.87 to 1.16 | 0.0242 | 0.0015 | 0.0116 | 0.0053 | 0.0058 |
| 1.16 to 1.45 | 0.1215 | 0.0056 | 0.0879 | 0.0117 | 0.0163 |
| 1.45 to 1.74 | 0.1498 | 0.0050 | 0.0930 | 0.0243 | 0.0275 |
| 1.74 to 2.02 | 0.1614 | 0.0057 | 0.0743 | 0.0431 | 0.0383 |
| 2.02 to 2.31 | 0.1583 | 0.0054 | 0.0789 | 0.0414 | 0.0326 |
| 2.31 to 2.60 | 0.1388 | 0.0043 | 0.0854 | 0.0229 | 0.0263 |
| 2.60 to 2.89 | 0.1183 | 0.0087 | 0.0606 | 0.0182 | 0.0308 |
| 2.89 to 3.18 | 0.1257 | 0.0081 | 0.0645 | 0.0185 | 0.0346 |
| 3.18 to 3.47 | 0.0277 | 0.0018 | 0.0160 | 0.0071 | 0.0027 |
| 3.47 to 3.76 | 0.1381 | 0.0994 | 0.0220 | 0.0071 | 0.0096 |
| 3.76 to 4.05 | 0.1621 | 0.1080 | 0.0217 | 0.0113 | 0.0211 |
| 4.05 to 4.34 | 0.1960 | 0.1116 | 0.0297 | 0.0143 | 0.0404 |
| 4.34 to 4.63 | 0.2654 | 0.0824 | 0.0639 | 0.0131 | 0.1060 |
| 4.63 to 4.92 | 0.1899 | 0.0488 | 0.0512 | 0.0137 | 0.0762 |
| 4.92 to 5.21 | 0.1636 | 0.0421 | 0.0612 | 0.0215 | 0.0389 |
| 5.21 to 5.50 | 0.1476 | 0.0253 | 0.0571 | 0.0177 | 0.0474 |
| 5.50 to 5.79 | 0.0888 | 0.0160 | 0.0326 | 0.0125 | 0.0278 |
| 5.79 to 6.07 | 0.0251 | 0.0052 | 0.0100 | 0.0058 | 0.0041 |
| 6.07 to 6.36 | 0.0875 | 0.0050 | 0.0390 | 0.0399 | 0.0035 |
| 6.36 to 6.65 | 0.0809 | 0.0045 | 0.0349 | 0.0373 | 0.0042 |
| 6.65 to 6.94 | 0.0215 | 0.0009 | 0.0120 | 0.0078 | 0.0008 |
| 6.94 to 7.23 | 0.0280 | 0.0007 | 0.0151 | 0.0119 | 0.0004 |
| 7.23 to 7.52 | 0.0423 | 0.0007 | 0.0215 | 0.0199 | 0.0003 |
| 7.52 to 7.81 | 0.0468 | 0.0005 | 0.0231 | 0.0230 | 0.0002 |
| 7.81 to 8.10 | 0.1177 | 0.0007 | 0.0556 | 0.0612 | 0.0002 |
| 8.10 to 8.39 | 0.1241 | 0.0011 | 0.0555 | 0.0671 | 0.0005 |
| 8.39 to 8.68 | 0.0355 | 0.0002 | 0.0161 | 0.0191 | 0.0001 |

#### Heat capacity and entropy

With x = hν/kT, a mode adds k·x²eˣ/(eˣ − 1)² to the heat capacity, k[x/(eˣ − 1) − ln(1 − e⁻ˣ)] to the entropy, and hν/2 + kT ln(1 − e⁻ˣ) to the free energy. These are averaged over the mesh, and given per atom. The mean square frequency is 22.45 THz², which corresponds to a Debye temperature of (h/k)·√(5⟨ν²⟩/3) = 294 K.

| T (K) | Free energy (meV) | Energy (meV) | Entropy (k) | Cv (k) | Cv (J/(g K)) |
| --- | --- | --- | --- | --- | --- |
| 0 | 26.64 | 26.64 | 0.0000 | 0.0000 | 0.0000 |
| 30 | 26.48 | 27.05 | 0.2199 | 0.5108 | 0.0690 |
| 40 | 26.21 | 27.62 | 0.4087 | 0.8171 | 0.1104 |
| 50 | 25.77 | 28.45 | 0.6232 | 1.1124 | 0.1503 |
| 75 | 23.81 | 31.54 | 1.1948 | 1.7106 | 0.2312 |
| 100 | 20.64 | 35.68 | 1.7450 | 2.1042 | 0.2843 |
| 125 | 16.33 | 40.50 | 2.2437 | 2.3560 | 0.3184 |
| 150 | 11.01 | 45.77 | 2.6888 | 2.5204 | 0.3406 |
| 200 | −2.26 | 57.08 | 3.4429 | 2.7093 | 0.3661 |
| 250 | −18.46 | 68.98 | 4.0591 | 2.8070 | 0.3793 |
| 300 | −37.09 | 81.21 | 4.5762 | 2.8632 | 0.3869 |
| 350 | −57.79 | 93.63 | 5.0204 | 2.8982 | 0.3916 |
| 400 | −80.28 | 106.17 | 5.4090 | 2.9214 | 0.3948 |
| 450 | −104.34 | 118.79 | 5.7541 | 2.9375 | 0.3970 |
| 500 | −129.81 | 131.48 | 6.0642 | 2.9492 | 0.3985 |
| 600 | −184.46 | 156.96 | 6.6034 | 2.9645 | 0.4006 |
| 700 | −243.39 | 182.55 | 7.0612 | 2.9739 | 0.4019 |
| 800 | −305.99 | 208.21 | 7.4587 | 2.9799 | 0.4027 |
| 900 | −371.80 | 233.90 | 7.8099 | 2.9841 | 0.4033 |
| 1000 | −440.48 | 259.63 | 8.1245 | 2.9871 | 0.4037 |

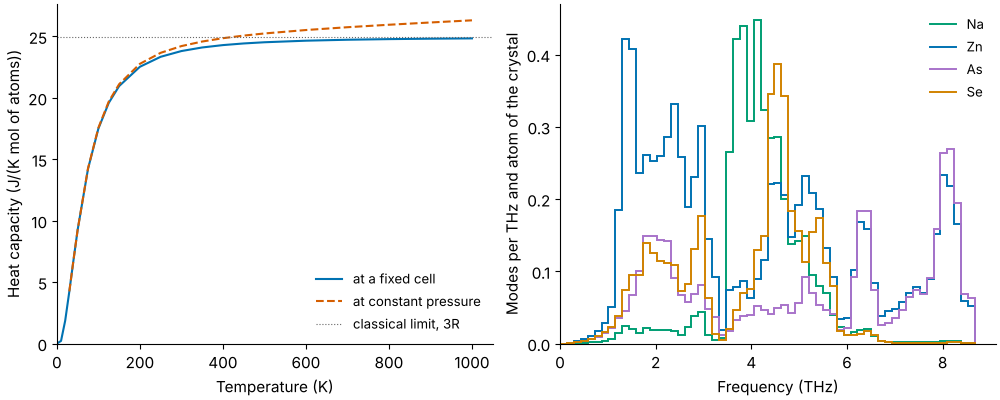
The lattice's heat capacity in F2-2 (left), and the density of the phonons from which it comes, divided among the elements by their shares of each mode's kinetic energy (right).

#### Stiffness

The cell was strained by ±0.6% in each of the six Voigt directions, with shears as engineering strains, and its atoms were relaxed each time. x, y and z are the Cartesian axes in which the conventional cell's unit vectors are a = (1.000, 0.000, 0.000), b = (0.000, 1.000, 0.000), c = (−0.054, 0.000, 0.999). Stresses are in GPa, and positive in tension.

| Strain | xx | yy | zz | yz | xz | xy | Energy (meV/atom) | Largest shift (Å) |
| --- | --- | --- | --- | --- | --- | --- | --- | --- |
| +xx | 0.687 | 0.235 | 0.098 | 0.000 | −0.014 | 0.000 | 0.278 | 0.009 |
| −xx | −0.706 | −0.246 | −0.101 | 0.000 | 0.016 | 0.000 | 0.283 | 0.010 |
| +yy | 0.237 | 0.686 | 0.098 | 0.000 | 0.014 | 0.000 | 0.278 | 0.009 |
| −yy | −0.244 | −0.708 | −0.101 | 0.000 | −0.015 | 0.000 | 0.284 | 0.010 |
| +zz | 0.096 | 0.096 | 0.341 | 0.000 | 0.000 | 0.000 | 0.139 | 0.009 |
| −zz | −0.103 | −0.103 | −0.352 | 0.000 | 0.000 | 0.000 | 0.142 | 0.010 |
| +yz | 0.000 | −0.001 | −0.002 | 0.094 | 0.000 | 0.015 | 0.038 | 0.019 |
| −yz | 0.000 | −0.001 | −0.002 | −0.094 | 0.000 | −0.015 | 0.038 | 0.019 |
| +xz | −0.016 | 0.015 | −0.002 | 0.000 | 0.094 | 0.000 | 0.038 | 0.019 |
| −xz | 0.014 | −0.016 | −0.002 | 0.000 | −0.094 | 0.000 | 0.038 | 0.019 |
| +xy | −0.002 | 0.000 | 0.000 | 0.015 | 0.000 | 0.228 | 0.093 | 0.008 |
| −xy | −0.002 | 0.000 | −0.001 | −0.015 | 0.000 | −0.228 | 0.093 | 0.008 |

Each column of the stiffness is the difference between two such stresses over 0.012. So C₁₁ = (0.687 − (−0.706))/0.012 = 116.1 GPa. Making the matrix symmetric and giving it the relaxed structure's symmetry changes no entry by more than 0.1 GPa.

| C (GPa) | xx | yy | zz | yz | xz | xy |
| --- | --- | --- | --- | --- | --- | --- |
| xx | 116.1 | 40.1 | 16.6 | 0.0 | −2.5 | 0.0 |
| yy | 40.1 | 116.1 | 16.6 | 0.0 | 2.5 | 0.0 |
| zz | 16.6 | 16.6 | 57.8 | 0.0 | 0.0 | 0.0 |
| yz | 0.0 | 0.0 | 0.0 | 15.7 | 0.0 | 2.5 |
| xz | −2.5 | 2.5 | 0.0 | 0.0 | 15.7 | 0.0 |
| xy | 0.0 | 0.0 | 0.0 | 2.5 | 0.0 | 38.0 |

Its least eigenvalue is 15.4 GPa, so it resists every strain. Its inverse is the compliance S, and one over the sum of S's upper left nine entries is the static bulk modulus under even pressure, 41.3 GPa.

#### Grüneisen parameters

The force constants were calculated again in each of the twelve strained cells. A mode with eigenvector e and angular frequency ω then has γᵢ = −⟨e|∂D/∂εᵢ|e⟩/(2ω²) = −∂ln ω/∂εᵢ, where D is the dynamical matrix, and its volume parameter is the mean of γ along x, y and z. The optical modes at Γ are these. Each tensor is given the relaxed structure's symmetry, since a supercell can have less. Modes within 0.005 THz share their mean. No separate long-range electric term is added to the phonons, so the splitting of longitudinal from transverse optical modes is missing at Γ and rough near it.

| Mode | THz | Mostly | γ xx | γ yy | γ zz | γ volume |
| --- | --- | --- | --- | --- | --- | --- |
| 4 | 0.39 | Zn 42% | 1.56 | 1.56 | 3.29 | 2.14 |
| 5 | 0.39 | Zn 42% | 1.56 | 1.56 | 3.29 | 2.14 |
| 6 | 0.44 | Zn 43% | 0.84 | 0.84 | 2.95 | 1.55 |
| 7 | 0.44 | Zn 43% | 0.84 | 0.84 | 2.95 | 1.55 |
| 8 | 0.75 | Zn 48% | 2.10 | 2.10 | 2.81 | 2.33 |
| 9 | 0.79 | Zn 44% | 1.44 | 1.44 | 3.67 | 2.19 |
| 10 | 0.79 | Zn 44% | 1.44 | 1.44 | 3.67 | 2.19 |
| 11 | 0.80 | Zn 42% | 1.47 | 1.47 | 2.94 | 1.96 |
| 12 | 0.84 | Zn 44% | 1.04 | 1.04 | 3.36 | 1.81 |
| 13 | 0.84 | Zn 44% | 1.04 | 1.04 | 3.36 | 1.81 |
| 14 | 1.09 | Zn 47% | 1.53 | 1.53 | 4.58 | 2.55 |
| 15 | 1.09 | Zn 47% | 1.53 | 1.53 | 4.58 | 2.55 |
| 16 | 1.35 | Zn 39% | −0.12 | −0.12 | 0.48 | 0.08 |
| 17 | 1.35 | Zn 40% | −0.12 | −0.12 | 0.48 | 0.08 |
| 18 | 1.36 | Zn 58% | 1.11 | 1.11 | 2.16 | 1.46 |
| 19 | 1.46 | Zn 47% | 1.40 | 1.40 | 2.78 | 1.86 |
| 20 | 1.53 | Zn 44% | 0.36 | 0.36 | 1.54 | 0.75 |
| 21 | 1.54 | Zn 44% | 0.36 | 0.36 | 1.54 | 0.75 |
| 22 | 1.57 | Zn 43% | 0.40 | 0.40 | 1.68 | 0.83 |
| 23 | 1.57 | Zn 43% | 0.40 | 0.40 | 1.68 | 0.83 |
| 24 | 1.71 | Zn 60% | 1.11 | 1.11 | 2.48 | 1.57 |
| 25 | 1.73 | Zn 46% | 0.43 | 0.43 | 1.73 | 0.86 |
| 26 | 1.73 | Zn 46% | 0.43 | 0.43 | 1.73 | 0.86 |
| 27 | 1.77 | Zn 45% | 0.55 | 0.55 | 1.83 | 0.98 |
| 28 | 1.77 | Zn 45% | 0.55 | 0.55 | 1.83 | 0.98 |
| 29 | 1.83 | Zn 46% | 0.51 | 0.51 | 1.88 | 0.97 |
| 30 | 1.83 | Zn 46% | 0.51 | 0.51 | 1.88 | 0.97 |
| 31 | 2.01 | Zn 83% | 2.08 | 2.08 | 2.63 | 2.27 |
| 32 | 2.23 | Zn 80% | 0.63 | 0.63 | 2.15 | 1.14 |
| 33 | 2.26 | Zn 86% | 1.98 | 1.98 | 1.94 | 1.96 |
| 34 | 2.39 | Zn 82% | 0.90 | 0.90 | 2.12 | 1.31 |
| 35 | 2.42 | Zn 78% | −0.28 | −0.28 | 1.50 | 0.31 |
| 36 | 2.50 | Zn 83% | 0.80 | 0.80 | 2.48 | 1.36 |
| 37 | 3.59 | Na 86% | 2.03 | 2.03 | 4.36 | 2.81 |
| 38 | 3.59 | Na 86% | 2.03 | 2.03 | 4.36 | 2.81 |
| 39 | 3.61 | Na 85% | 1.94 | 1.94 | 4.29 | 2.72 |
| 40 | 3.62 | Na 85% | 1.94 | 1.94 | 4.29 | 2.72 |
| 41 | 3.65 | Na 89% | 1.84 | 1.84 | 4.12 | 2.60 |
| 42 | 3.65 | Na 89% | 1.84 | 1.84 | 4.12 | 2.60 |
| 43 | 3.78 | Na 85% | 1.68 | 1.68 | 4.20 | 2.52 |
| 44 | 3.78 | Na 87% | 1.68 | 1.68 | 4.20 | 2.52 |
| 45 | 3.78 | Na 84% | 1.68 | 1.68 | 4.20 | 2.52 |
| 46 | 3.79 | Na 88% | 1.68 | 1.68 | 4.20 | 2.52 |
| 47 | 4.06 | Se 47% | 1.26 | 1.26 | 3.22 | 1.92 |
| 48 | 4.06 | Na 90% | 1.26 | 1.26 | 3.22 | 1.92 |
| 49 | 4.07 | Na 90% | 1.26 | 1.26 | 3.22 | 1.92 |
| 50 | 4.22 | Se 52% | 1.15 | 1.15 | 0.80 | 1.03 |
| 51 | 4.26 | Se 43% | 1.01 | 1.01 | 0.75 | 0.93 |
| 52 | 4.40 | Zn 52% | 2.37 | 2.37 | 0.78 | 1.84 |
| 53 | 4.40 | Zn 52% | 2.37 | 2.37 | 0.78 | 1.84 |
| 54 | 4.43 | Zn 50% | 2.38 | 2.38 | 0.89 | 1.88 |
| 55 | 4.43 | Zn 50% | 2.38 | 2.38 | 0.89 | 1.88 |
| 56 | 4.45 | Se 48% | 2.37 | 2.37 | 1.13 | 1.96 |
| 57 | 4.46 | Se 48% | 2.37 | 2.37 | 1.13 | 1.96 |
| 58 | 4.46 | Se 48% | 2.37 | 2.37 | 1.13 | 1.96 |
| 59 | 4.46 | Se 48% | 2.37 | 2.37 | 1.13 | 1.96 |
| 60 | 4.49 | Se 50% | 0.97 | 0.97 | 0.81 | 0.92 |
| 61 | 4.51 | Zn 49% | 2.30 | 2.30 | 0.97 | 1.85 |
| 62 | 4.51 | Zn 49% | 2.30 | 2.30 | 0.97 | 1.85 |
| 63 | 4.61 | Se 62% | 1.10 | 1.10 | 1.03 | 1.08 |
| 64 | 4.68 | Se 62% | 1.13 | 1.13 | 0.99 | 1.08 |
| 65 | 4.70 | Zn 49% | 2.54 | 2.54 | 1.13 | 2.07 |
| 66 | 4.71 | Zn 49% | 2.54 | 2.54 | 1.13 | 2.07 |
| 67 | 5.01 | Na 77% | 1.55 | 1.55 | 3.08 | 2.06 |
| 68 | 5.98 | Na 69% | 1.17 | 1.17 | 1.37 | 1.24 |
| 69 | 6.15 | Na 70% | 1.15 | 1.15 | 1.57 | 1.29 |
| 70 | 6.19 | Na 85% | 1.17 | 1.17 | 1.23 | 1.19 |
| 71 | 6.28 | Na 75% | 1.04 | 1.04 | 1.33 | 1.14 |
| 72 | 6.32 | Na 74% | 1.24 | 1.24 | 1.28 | 1.25 |
| 73 | 6.57 | Zn 51% | 0.49 | 0.49 | 1.16 | 0.71 |
| 74 | 6.85 | Zn 55% | 0.40 | 0.40 | 1.22 | 0.67 |
| 75 | 7.02 | Zn 60% | 0.41 | 0.41 | 1.24 | 0.69 |
| 76 | 7.08 | Zn 52% | 0.51 | 0.51 | 1.28 | 0.77 |
| 77 | 7.13 | Zn 50% | 0.46 | 0.46 | 1.20 | 0.71 |
| 78 | 7.15 | Zn 47% | 0.49 | 0.49 | 1.14 | 0.71 |
| 79 | 7.87 | Zn 53% | 1.88 | 1.88 | −0.36 | 1.13 |
| 80 | 7.87 | Zn 53% | 1.88 | 1.88 | −0.36 | 1.13 |
| 81 | 7.93 | Zn 53% | 1.88 | 1.88 | −0.26 | 1.17 |
| 82 | 7.93 | Zn 53% | 1.88 | 1.88 | −0.26 | 1.17 |
| 83 | 8.05 | Zn 53% | 1.76 | 1.76 | −0.38 | 1.05 |
| 84 | 8.05 | Zn 53% | 1.76 | 1.76 | −0.38 | 1.05 |
| 85 | 8.05 | Zn 53% | 1.85 | 1.85 | −0.36 | 1.11 |
| 86 | 8.06 | Zn 53% | 1.85 | 1.85 | −0.36 | 1.11 |
| 87 | 8.06 | Zn 53% | 1.76 | 1.76 | −0.30 | 1.08 |
| 88 | 8.06 | Zn 53% | 1.76 | 1.76 | −0.30 | 1.08 |
| 89 | 8.42 | Zn 52% | 2.08 | 2.08 | −0.15 | 1.34 |
| 90 | 8.42 | Zn 52% | 2.08 | 2.08 | −0.15 | 1.34 |

Over the whole mesh, with the branches numbered by frequency at each wave vector:

| Branch | Range (THz) | Mean γ | Its standard deviation | Heat capacity at 300 K (k) | Mostly |
| --- | --- | --- | --- | --- | --- |
| 1 | 0.19 to 1.36 | 0.45 | 0.26 | 0.997 | Zn 74% |
| 2 | 0.21 to 1.45 | −0.10 | 0.48 | 0.996 | Zn 76% |
| 3 | 0.33 to 1.51 | 0.41 | 0.26 | 0.996 | Zn 75% |
| 4 | 0.37 to 1.55 | 0.59 | 0.30 | 0.996 | Zn 73% |
| 5 | 0.41 to 1.61 | 0.38 | 0.39 | 0.996 | Zn 74% |
| 6 | 0.52 to 2.07 | 0.15 | 0.47 | 0.994 | Zn 47% |
| 7 | 0.58 to 2.15 | 0.21 | 0.48 | 0.994 | Zn 45% |
| 8 | 0.64 to 2.20 | 0.22 | 0.44 | 0.994 | Zn 46% |
| 9 | 0.71 to 2.23 | 0.31 | 0.46 | 0.993 | Zn 47% |
| 10 | 0.77 to 2.28 | 0.34 | 0.47 | 0.993 | Zn 47% |
| 11 | 0.89 to 2.30 | 0.40 | 0.48 | 0.993 | Zn 49% |
| 12 | 0.94 to 2.40 | 0.38 | 0.49 | 0.992 | Zn 51% |
| 13 | 0.96 to 2.44 | 0.40 | 0.55 | 0.992 | Zn 57% |
| 14 | 1.07 to 2.57 | 0.49 | 0.44 | 0.991 | Zn 56% |
| 15 | 1.10 to 2.60 | 0.52 | 0.38 | 0.991 | Zn 55% |
| 16 | 1.24 to 2.61 | 0.57 | 0.35 | 0.990 | Zn 54% |
| 17 | 1.37 to 2.62 | 0.56 | 0.29 | 0.990 | Zn 53% |
| 18 | 1.40 to 2.63 | 0.30 | 0.38 | 0.989 | Zn 60% |
| 19 | 1.47 to 2.77 | 0.38 | 0.27 | 0.988 | Zn 49% |
| 20 | 1.49 to 2.81 | 0.37 | 0.28 | 0.988 | Zn 49% |
| 21 | 1.59 to 2.84 | 0.40 | 0.28 | 0.987 | Zn 50% |
| 22 | 1.60 to 2.88 | 0.44 | 0.27 | 0.987 | Zn 52% |
| 23 | 1.64 to 2.93 | 0.41 | 0.31 | 0.986 | Zn 53% |
| 24 | 1.70 to 3.05 | 0.30 | 0.33 | 0.986 | Zn 57% |
| 25 | 1.72 to 3.08 | 0.30 | 0.26 | 0.984 | Zn 52% |
| 26 | 1.73 to 3.21 | 0.39 | 0.28 | 0.984 | Zn 53% |
| 27 | 1.78 to 3.22 | 0.40 | 0.27 | 0.983 | Zn 53% |
| 28 | 1.80 to 3.24 | 0.40 | 0.29 | 0.983 | Zn 53% |
| 29 | 1.83 to 3.25 | 0.43 | 0.29 | 0.982 | Zn 52% |
| 30 | 1.83 to 3.28 | 0.19 | 0.34 | 0.982 | Zn 55% |
| 31 | 2.07 to 3.91 | 1.89 | 0.39 | 0.975 | Na 58% |
| 32 | 2.22 to 3.94 | 1.88 | 0.43 | 0.974 | Na 58% |
| 33 | 2.25 to 3.97 | 1.95 | 0.37 | 0.973 | Na 66% |
| 34 | 2.39 to 4.07 | 1.85 | 0.36 | 0.972 | Na 59% |
| 35 | 2.41 to 4.09 | 1.91 | 0.42 | 0.972 | Na 64% |
| 36 | 2.49 to 4.12 | 1.83 | 0.35 | 0.970 | Na 58% |
| 37 | 3.57 to 4.14 | 1.85 | 0.44 | 0.968 | Na 66% |
| 38 | 3.58 to 4.17 | 1.80 | 0.45 | 0.968 | Na 65% |
| 39 | 3.61 to 4.19 | 1.88 | 0.31 | 0.967 | Na 69% |
| 40 | 3.62 to 4.25 | 1.71 | 0.33 | 0.966 | Na 63% |
| 41 | 3.65 to 4.30 | 1.77 | 0.27 | 0.966 | Na 64% |
| 42 | 3.66 to 4.37 | 1.82 | 0.23 | 0.965 | Na 62% |
| 43 | 3.76 to 4.39 | 1.91 | 0.25 | 0.964 | Na 63% |
| 44 | 3.77 to 4.46 | 1.98 | 0.22 | 0.964 | Na 58% |
| 45 | 3.79 to 4.47 | 1.95 | 0.18 | 0.963 | Na 49% |
| 46 | 3.79 to 4.49 | 2.03 | 0.15 | 0.962 | Na 53% |
| 47 | 4.02 to 4.51 | 1.89 | 0.26 | 0.961 | Na 43% |
| 48 | 4.05 to 4.58 | 2.03 | 0.23 | 0.960 | Na 56% |
| 49 | 4.06 to 4.77 | 1.83 | 0.31 | 0.959 | Se 38% |
| 50 | 4.16 to 4.85 | 1.83 | 0.30 | 0.958 | Se 42% |
| 51 | 4.27 to 4.86 | 1.91 | 0.24 | 0.957 | Se 47% |
| 52 | 4.39 to 4.89 | 1.96 | 0.20 | 0.957 | Se 48% |
| 53 | 4.42 to 4.92 | 1.98 | 0.19 | 0.956 | Se 49% |
| 54 | 4.43 to 4.93 | 1.91 | 0.24 | 0.956 | Se 45% |
| 55 | 4.44 to 4.98 | 1.88 | 0.23 | 0.955 | Se 47% |
| 56 | 4.46 to 4.99 | 1.81 | 0.23 | 0.954 | Se 43% |
| 57 | 4.46 to 5.03 | 1.82 | 0.22 | 0.954 | Se 41% |
| 58 | 4.46 to 5.04 | 1.79 | 0.31 | 0.953 | Se 39% |
| 59 | 4.49 to 5.06 | 1.81 | 0.39 | 0.952 | Se 35% |
| 60 | 4.51 to 5.09 | 1.87 | 0.37 | 0.951 | Se 36% |
| 61 | 4.51 to 5.20 | 1.52 | 0.48 | 0.950 | Zn 39% |
| 62 | 4.53 to 5.23 | 1.49 | 0.36 | 0.948 | Zn 36% |
| 63 | 4.64 to 5.25 | 1.52 | 0.33 | 0.947 | Zn 35% |
| 64 | 4.68 to 5.26 | 1.53 | 0.24 | 0.946 | Zn 34% |
| 65 | 4.71 to 5.29 | 1.57 | 0.20 | 0.945 | Zn 32% |
| 66 | 4.73 to 5.33 | 1.58 | 0.23 | 0.944 | Na 33% |
| 67 | 5.08 to 5.46 | 1.35 | 0.17 | 0.941 | Se 38% |
| 68 | 5.24 to 5.92 | 1.32 | 0.12 | 0.940 | Se 35% |
| 69 | 5.30 to 6.02 | 1.26 | 0.14 | 0.938 | Zn 37% |
| 70 | 5.31 to 6.14 | 1.27 | 0.14 | 0.937 | Zn 37% |
| 71 | 5.33 to 6.25 | 1.18 | 0.11 | 0.935 | Zn 37% |
| 72 | 5.36 to 6.30 | 1.21 | 0.12 | 0.934 | Zn 37% |
| 73 | 5.75 to 6.57 | 0.97 | 0.19 | 0.925 | Zn 50% |
| 74 | 6.09 to 6.83 | 0.93 | 0.17 | 0.919 | As 48% |
| 75 | 6.13 to 6.97 | 0.91 | 0.16 | 0.918 | As 49% |
| 76 | 6.17 to 7.03 | 0.89 | 0.16 | 0.917 | As 48% |
| 77 | 6.23 to 7.15 | 0.87 | 0.16 | 0.915 | Zn 45% |
| 78 | 6.25 to 7.21 | 0.87 | 0.17 | 0.914 | Zn 44% |
| 79 | 6.60 to 7.87 | 1.20 | 0.03 | 0.889 | Zn 50% |
| 80 | 6.74 to 7.93 | 1.21 | 0.03 | 0.887 | Zn 50% |
| 81 | 6.76 to 8.03 | 1.14 | 0.04 | 0.885 | Zn 51% |
| 82 | 6.78 to 8.04 | 1.15 | 0.03 | 0.884 | Zn 51% |
| 83 | 6.79 to 8.05 | 1.16 | 0.04 | 0.884 | Zn 52% |
| 84 | 6.81 to 8.18 | 1.20 | 0.15 | 0.881 | Zn 49% |
| 85 | 7.85 to 8.20 | 1.16 | 0.10 | 0.872 | As 55% |
| 86 | 7.93 to 8.33 | 1.18 | 0.14 | 0.870 | As 54% |
| 87 | 8.01 to 8.35 | 1.10 | 0.10 | 0.868 | As 54% |
| 88 | 8.02 to 8.38 | 1.13 | 0.11 | 0.867 | As 54% |
| 89 | 8.04 to 8.43 | 1.17 | 0.13 | 0.866 | As 54% |
| 90 | 8.36 to 8.68 | 1.35 | 0.11 | 0.858 | As 54% |

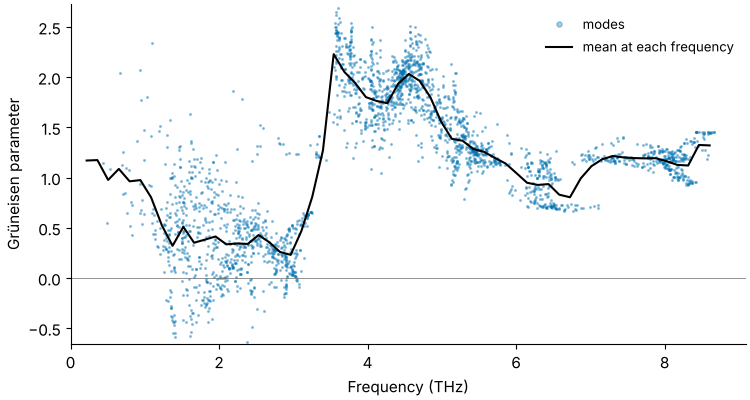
The volume Grüneisen parameters of 2,500 modes of F2-2 picked at random from the mesh, of which 4 lie outside the plot. A positive one softens as the crystal swells. Modes with a negative one hold 5.5% of the heat capacity at 300 K.

#### Expansion to first order

Warming at a fixed cell builds up a thermal pressure, positive in compression, whose slope with temperature is Σ c·γᵢ/V over the modes, where c is a mode's heat capacity. Letting the cell yield turns that into α = S·Σ c·γ/V. At 300 K, Cv = 2.8632 k per atom and V = 21.374 Å³ per atom, so Cv/V = 1.8494 MPa/K.

| Direction | γ, weighted by heat capacity | Thermal pressure's slope (MPa/K) | α (10⁻⁶/K) |
| --- | --- | --- | --- |
| xx | 1.174 | 2.170 | 10.86 |
| yy | 1.174 | 2.170 | 10.86 |
| zz | 1.087 | 2.011 | 28.56 |
| yz | 0.000 | 0.000 | 0.00 |
| xz | 0.000 | 0.000 | 0.00 |
| xy | 0.000 | 0.000 | 0.00 |

The first three add up to a volume coefficient of 50.3×10⁻⁶/K, and the shears are engineering strains. The tensor's principal values are 10.9, 10.9, 28.6×10⁻⁶/K. Zero-point motion alone swells the static cell by 0.57% in volume. The heat capacity at constant pressure adds T·V·α·C·α, which is 0.0486 k per atom at 300 K.

| T (K) | γ = αBV/Cv | α along a (10⁻⁶/K) | along b | along c | α volume | Volume over the static one (%) | Cp (J/(K mol of atoms)) |
| --- | --- | --- | --- | --- | --- | --- | --- |
| 30 | 0.657 | 0.69 | 0.69 | 3.85 | 5.25 | 0.575 | 4.248 |
| 40 | 0.808 | 1.49 | 1.49 | 7.33 | 10.33 | 0.582 | 6.796 |
| 50 | 0.920 | 2.51 | 2.51 | 10.98 | 16.02 | 0.595 | 9.256 |
| 75 | 1.052 | 5.01 | 5.01 | 18.12 | 28.17 | 0.652 | 14.254 |
| 100 | 1.094 | 6.88 | 6.88 | 22.23 | 36.03 | 0.733 | 17.564 |
| 125 | 1.109 | 8.15 | 8.15 | 24.55 | 40.90 | 0.829 | 19.700 |
| 150 | 1.115 | 9.01 | 9.01 | 25.94 | 44.00 | 0.936 | 21.110 |
| 200 | 1.120 | 10.02 | 10.02 | 27.41 | 47.50 | 1.165 | 22.766 |
| 250 | 1.121 | 10.55 | 10.55 | 28.12 | 49.27 | 1.408 | 23.661 |
| 300 | 1.122 | 10.86 | 10.86 | 28.51 | 50.29 | 1.657 | 24.209 |
| 350 | 1.122 | 11.06 | 11.06 | 28.75 | 50.92 | 1.910 | 24.580 |
| 400 | 1.122 | 11.19 | 11.19 | 28.90 | 51.33 | 2.166 | 24.851 |
| 450 | 1.122 | 11.28 | 11.28 | 29.01 | 51.62 | 2.423 | 25.063 |
| 500 | 1.122 | 11.34 | 11.34 | 29.09 | 51.83 | 2.682 | 25.237 |
| 600 | 1.123 | 11.43 | 11.43 | 29.19 | 52.10 | 3.202 | 25.516 |
| 700 | 1.123 | 11.48 | 11.48 | 29.25 | 52.26 | 3.723 | 25.745 |
| 800 | 1.123 | 11.52 | 11.52 | 29.29 | 52.37 | 4.247 | 25.946 |
| 900 | 1.123 | 11.54 | 11.54 | 29.32 | 52.45 | 4.771 | 26.131 |
| 1000 | 1.123 | 11.56 | 11.56 | 29.34 | 52.50 | 5.295 | 26.306 |

Under 30 K the mesh is too coarse for the few modes that count.

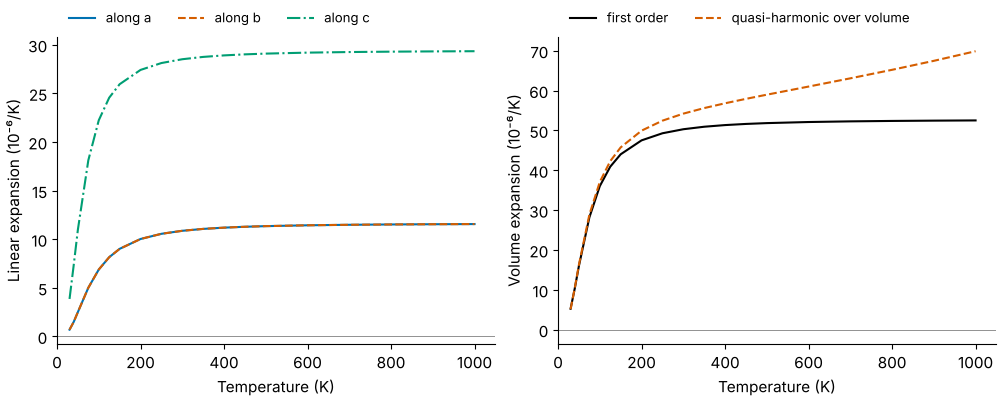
The coefficients of thermal expansion of F2-2, along the conventional cell's axes to first order (left) and of its volume (right). The quasi-harmonic curve ends where its least free energy leaves the volumes in the fit, or at 1,000 K.

#### The quasi-harmonic approximation over volume

At each of these volumes the cell's shape and the atoms were relaxed in the static potential, and the phonons were calculated again. Energies are in meV per atom, the static one being measured from the static minimum.

| Change (%) | Volume (Å³/atom) | Static energy | Static pressure (GPa) | Lowest mode (THz) | Mean (THz) | Phonons' free energy at 0 K | 300 K | 600 K | 900 K | In the fit |
| --- | --- | --- | --- | --- | --- | --- | --- | --- | --- | --- |
| −3.5 | 20.626 | 3.60 | 1.590 | 0.19 | 4.476 | 27.77 | −33.89 | −178.28 | −362.60 | yes |
| −2.0 | 20.947 | 1.14 | 0.872 | 0.19 | 4.396 | 27.27 | −35.27 | −180.95 | −366.57 | yes |
| −1.0 | 21.161 | 0.28 | 0.424 | 0.19 | 4.345 | 26.95 | −36.19 | −182.71 | −369.19 | yes |
| 0.0 | 21.374 | 0.00 | 0.000 | 0.19 | 4.294 | 26.64 | −37.10 | −184.46 | −371.81 | yes |
| 1.0 | 21.588 | 0.27 | −0.402 | 0.19 | 4.244 | 26.32 | −38.00 | −186.22 | −374.42 | yes |
| 2.0 | 21.802 | 1.06 | −0.783 | 0.19 | 4.194 | 26.02 | −38.90 | −187.95 | −377.00 | yes |
| 3.5 | 22.123 | 3.17 | −1.318 | 0.19 | 4.120 | 25.56 | −40.28 | −190.63 | −380.99 | yes |
| 5.0 | 22.443 | 6.31 | −1.811 | 0.18 | 4.050 | 25.12 | −41.61 | −193.21 | −384.84 | yes |
| 7.0 | 22.871 | 11.96 | −2.413 | 0.18 | 3.957 | 24.55 | −43.41 | −196.70 | −390.06 | yes |
| 9.5 | 23.405 | 21.14 | −3.080 | 0.18 | 3.845 | 23.85 | −45.74 | −201.25 | −396.84 | yes |

The static energy is fitted by a third-order Birch–Murnaghan curve, which gives the calculated pressures within 0.01 GPa, and the phonons' free energy by a parabola, which misses it at 300 K by at most 0.036 meV per atom. Their sum F is least at the equilibrium volume. There B = V·∂²F/∂V², α = (∂s/∂V)/B with s the entropy, and Cp = Cv + T·V·B·α².

| T (K) | Volume (Å³/atom) | B (GPa) | α volume (10⁻⁶/K) | The same to first order | Cp (J/(K mol of atoms)) |
| --- | --- | --- | --- | --- | --- |
| 0 | 21.4975 | 40.6 | 0.0 | 0.0 | 0.000 |
| 50 | 21.5030 | 40.5 | 16.3 | 16.0 | 9.348 |
| 75 | 21.5155 | 40.3 | 28.9 | 28.2 | 14.361 |
| 100 | 21.5336 | 40.1 | 37.1 | 36.0 | 17.664 |
| 125 | 21.5551 | 39.9 | 42.3 | 40.9 | 19.790 |
| 150 | 21.5788 | 39.7 | 45.7 | 44.0 | 21.194 |
| 200 | 21.6302 | 39.2 | 49.9 | 47.5 | 22.841 |
| 250 | 21.6857 | 38.8 | 52.4 | 49.3 | 23.736 |
| 300 | 21.7441 | 38.3 | 54.2 | 50.3 | 24.289 |
| 350 | 21.8038 | 37.8 | 55.6 | 50.9 | 24.670 |
| 400 | 21.8650 | 37.3 | 56.8 | 51.3 | 24.956 |
| 450 | 21.9282 | 36.8 | 57.9 | 51.6 | 25.186 |
| 500 | 21.9921 | 36.3 | 59.0 | 51.8 | 25.383 |
| 600 | 22.1241 | 35.3 | 61.0 | 52.1 | 25.721 |
| 700 | 22.2623 | 34.3 | 63.1 | 52.3 | 26.025 |
| 800 | 22.4054 | 33.3 | 65.2 | 52.4 | 26.320 |
| 900 | 22.5541 | 32.2 | 67.5 | 52.4 | 26.619 |
| 1000 | 22.7097 | 31.2 | 69.9 | 52.5 | 26.931 |

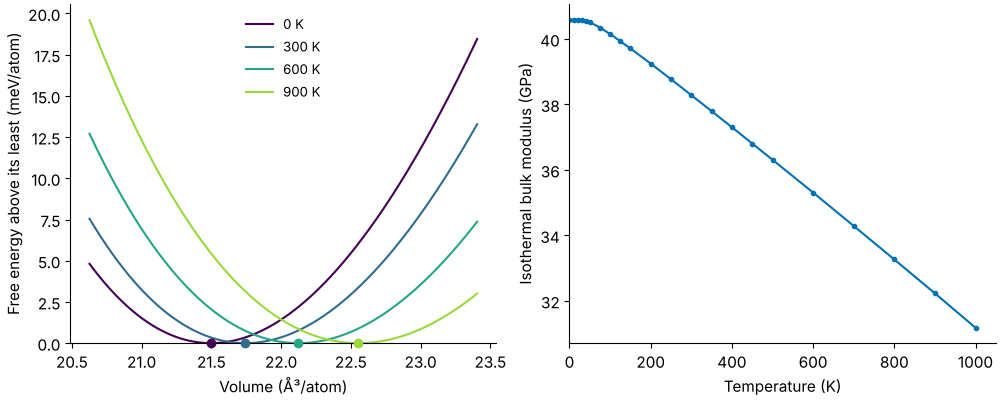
The fitted quasi-harmonic free energy of F2-2 against volume, each curve measured from its own lowest value, with a dot on each minimum that lies inside the range (left). The bulk modulus is the curvature at the minimum (right).

#### Error bars

The first-order calculation was repeated with a supercell of 360 atoms, a mesh of 14×14×2 and strains of ±1.0%. Its lowest mode is 0.22 THz. At 300 K the two runs give the following.

| Run | α along a (10⁻⁶/K) | along b | along c | α volume | γ = αBV/Cv | Static B (GPa) | Cp (J/(K mol of atoms)) | Entropy (J/(K mol of atoms)) |
| --- | --- | --- | --- | --- | --- | --- | --- | --- |
| Main | 10.86 | 10.86 | 28.51 | 50.29 | 1.12 | 41.26 | 24.21 | 38.05 |
| Repeated | 11.04 | 11.04 | 27.94 | 50.08 | 1.12 | 41.29 | 24.21 | 38.01 |

The fit over volume was repeated without an outer volume.

| Fit | B (GPa) | α volume (10⁻⁶/K) |
| --- | --- | --- |
| All volumes | 38.28 | 54.20 |
| Without the smallest | 38.19 | 54.15 |
| Without the largest | 38.48 | 53.79 |

The potential was tested against r²SCAN+rVV10 in a cell of 30 atoms of F2-2, at rest and with every atom moved at random by about 0.06 Å along each axis, one way and then the opposite way. The part of the forces that changes sign is harmonic, and the part that keeps its sign is anharmonic.

| Part | DFT's rms force (eV/Å) | The potential's over DFT's, by least squares | Rms miss |
| --- | --- | --- | --- |
| Harmonic | 0.5425 | 1.05 | 5% |
| Anharmonic | 0.1563 | 1.01 | 4% |

Scaling each set of constants to match DFT gives a further row. The expansion goes as the cubic constants over the square of the harmonic ones, γ as their plain ratio, B as the harmonic ones, and the entropy as −1.5R times their logarithm.

| Value | Source | Arithmetic | Change |
| --- | --- | --- | --- |
| Volume expansion, first order (10⁻⁶/K) | supercell, mesh and strain | 50.08 − 50.29 | −0.21 |
| Volume expansion, first order (10⁻⁶/K) | the two theories | 54.20 − 50.29 | 3.91 |
| Volume expansion, first order (10⁻⁶/K) | the overall force ratio to DFT | 50.29 × (1.05²/1.01 − 1) | 4.61 |
| Volume expansion, quasi-harmonic over volume (10⁻⁶/K) | the two theories | 50.29 − 54.20 | −3.91 |
| Volume expansion, quasi-harmonic over volume (10⁻⁶/K) | the fit's range | 53.79 − 54.20 | −0.41 |
| Volume expansion, quasi-harmonic over volume (10⁻⁶/K) | the overall force ratio to DFT | 54.20 × (1.05²/1.01 − 1) | 4.96 |
| Grüneisen parameter, αBV/Cv | supercell, mesh and strain | 1.12 − 1.12 | 0.00 |
| Grüneisen parameter, αBV/Cv | the two theories | 3.91 × 0.0223, which is BV/Cv in 10⁶ K | 0.09 |
| Grüneisen parameter, αBV/Cv | the overall force ratio to DFT | 1.12 × (1.05/1.01 − 1) | 0.04 |
| Cp (J/(K mol of atoms)) | supercell, mesh and strain | 24.21 − 24.21 | 0.00 |
| Cp (J/(K mol of atoms)) | the expansion's bar | 2 × 6.05/50.29 × 0.40, which is Cp − Cv | 0.10 |
| Vibrational entropy (J/(K mol of atoms)) | supercell, mesh and strain | 38.01 − 38.05 | −0.04 |
| Vibrational entropy (J/(K mol of atoms)) | the overall force ratio to DFT | 1.5R × ln 1.05 | 0.61 |
| Static bulk modulus (GPa) | supercell, mesh and strain | 41.29 − 41.26 | 0.03 |
| Static bulk modulus (GPa) | the overall force ratio to DFT | 41.26 × (1/1.05 − 1) | −1.96 |
| Bulk modulus, quasi-harmonic over volume (GPa) | the fit's range | 38.48 − 38.28 | 0.20 |
| Bulk modulus, quasi-harmonic over volume (GPa) | the overall force ratio to DFT | 38.28 × (1/1.05 − 1) | −1.82 |

A value's bar is the root of the sum of the squares of its changes, and at least one in the last place that is printed.

### The polymorph's values

| At 300 K | Value | Error bar | The bar covers |
| --- | --- | --- | --- |
| Volume expansion, first order (10⁻⁶/K) | 50.3 | ±6.0 | supercell, mesh and strain; the two theories; the overall force ratio to DFT |
| Volume expansion, quasi-harmonic over volume (10⁻⁶/K) | 54.2 | ±6.3 | the two theories; the fit's range; the overall force ratio to DFT |
| Grüneisen parameter, αBV/Cv | 1.12 | ±0.10 | supercell, mesh and strain; the two theories; the overall force ratio to DFT |
| Cp (J/(K mol of atoms)) | 24.21 | ±0.10 | supercell, mesh and strain; the expansion's bar |
| Vibrational entropy (J/(K mol of atoms)) | 38.05 | ±0.61 | supercell, mesh and strain; the overall force ratio to DFT |
| Static bulk modulus (GPa) | 41.3 | ±2.0 | supercell, mesh and strain; the overall force ratio to DFT |
| Bulk modulus, quasi-harmonic over volume (GPa) | 38.3 | ±1.8 | the fit's range; the overall force ratio to DFT |
| Cp (J/(g K)) | 0.393 | ±0.002 | supercell, mesh and strain; the expansion's bar |
| Debye temperature of the hot limit, from the mean square frequency (K) | 294 | not calculated | nothing |

The linear expansion of F2-2 at 300 K, to first order and in 10⁻⁶/K, is:

| Run | Along a | Along b | Along c | Least principal value | Middle | Greatest |
| --- | --- | --- | --- | --- | --- | --- |
| Main | 10.9 | 10.9 | 28.5 | 10.9 | 10.9 | 28.6 |
| Repeated with other settings | 11.0 | 11.0 | 27.9 | 11.0 | 11.0 | 28.0 |

As a test, six supercells were drawn from the harmonic phonons' own distribution of displacements, with zero-point motion. This is the rms force that the harmonic constants miss in them, as a share of the whole, at the first of 100, 300 and 600 K where it passes 40%. A large share need not shift an element's mean frequency much.

| T (K) | All atoms of F2-2 | Na | Zn | As | Se |
| --- | --- | --- | --- | --- | --- |
| 600 | 46% | 42% | 49% | 35% | 55% |

No bar covers anharmonicity beyond the quasi-harmonic level or the functional's error. The test against DFT enters only as overall ratios of the forces in a fixed cell, and strains nothing, so the potential's error can be far over these bars, most of all in the bulk modulus. In F2-2 46% of the rms force at 600 K isn't harmonic, so its values at that temperature and above are rough. No separate long-range electric term is added to the phonons, so the splitting of longitudinal from transverse optical modes is missing at Γ and rough near it. Values above room temperature assume that the phase survives.

## Inelastic neutron scattering of polymorph F2-2

The phonons here are calculated in the learned interatomic potential that was used for the structure search.

A neutron that creates a phonon loses that phonon's energy, so the scattering at each momentum transfer Q maps the spectrum. For one mode of angular frequency ω and eigenvector e, the strength is |Σ b·exp(−Q·U·Q/2)·(Q·e)/√m|²·(n + 1)·ħ/(2ω). Σ runs over the primitive cell's N atoms, b is the natural element's coherent scattering length in pymatgen's table, U the atom's mean square displacement, m its mass and n the mode's occupation. The dynamical matrix is taken at Q with the atoms' positions in its phases, so e already holds the phase factor through which the atoms interfere. S(Q, E) is the sum of the strengths in an energy bin, averaged over the directions of Q, and divided by N and by the bin's width. Modes under 0.1 THz are left out.

### Polymorph F2-2

The phonons are the learned potential's, from a supercell of 630 atoms. In each of 40 shells of Q, 0.25 1/Å thick, 100 vectors were drawn at random. The table gives S(Q, E) in thousandths of fm² per meV and atom, averaged over ranges of Q in 1/Å. Empty rows are skipped. Below the optical modes the scattering comes from few of the vectors, and is the least sure. Warming fills the low modes, but its thermal factor also weakens every one-phonon line, so the warm spectrum can lie under the cold one at high energies.

| Energy (meV) | 20 K, Q 0 to 2 | 20 K, Q 2 to 4 | 20 K, Q 4 to 6 | 20 K, Q 6 to 8 | 20 K, Q 8 to 10 | 300 K, Q 2 to 10 |
| --- | --- | --- | --- | --- | --- | --- |
| 0.0 to 0.9 | 0.2 | 0.5 | 2.6 | 0.1 | 1.7 | 8.1 |
| 0.9 to 1.9 | 0.9 | 10.3 | 19.4 | 42.5 | 63.1 | 197.5 |
| 1.9 to 2.8 | 0.7 | 5.6 | 30.7 | 29.0 | 87.6 | 177.1 |
| 2.8 to 3.7 | 0.6 | 13.9 | 21.2 | 71.3 | 106.5 | 194.8 |
| 3.7 to 4.7 | 1.6 | 20.3 | 61.5 | 87.7 | 114.9 | 246.1 |
| 4.7 to 5.6 | 4.5 | 48.6 | 124.3 | 238.8 | 339.5 | 444.7 |
| 5.6 to 6.5 | 7.5 | 92.1 | 203.8 | 385.7 | 585.8 | 687.8 |
| 6.5 to 7.5 | 3.7 | 88.7 | 161.3 | 263.8 | 447.4 | 552.4 |
| 7.5 to 8.4 | 3.9 | 78.0 | 186.3 | 300.7 | 499.3 | 554.3 |
| 8.4 to 9.3 | 2.7 | 66.2 | 140.6 | 227.7 | 383.0 | 393.3 |
| 9.3 to 10.3 | 2.3 | 57.0 | 131.1 | 244.5 | 360.1 | 349.5 |
| 10.3 to 11.2 | 1.4 | 28.9 | 82.5 | 148.2 | 244.0 | 200.0 |
| 11.2 to 12.1 | 1.8 | 43.6 | 112.7 | 194.5 | 272.2 | 228.4 |
| 12.1 to 13.1 | 1.7 | 27.4 | 80.4 | 137.4 | 219.2 | 162.3 |
| 13.1 to 14.0 | 0.4 | 8.0 | 23.0 | 36.6 | 68.4 | 45.8 |
| 14.0 to 14.9 | 1.7 | 14.0 | 31.1 | 72.6 | 89.6 | 56.7 |
| 14.9 to 15.9 | 5.1 | 38.3 | 90.1 | 168.5 | 230.1 | 139.6 |
| 15.9 to 16.8 | 3.5 | 29.7 | 71.7 | 120.4 | 173.4 | 105.7 |
| 16.8 to 17.7 | 4.4 | 34.0 | 87.7 | 149.5 | 225.2 | 129.7 |
| 17.7 to 18.7 | 8.6 | 44.5 | 112.2 | 210.7 | 317.0 | 179.9 |
| 18.7 to 19.6 | 10.0 | 44.2 | 116.0 | 227.0 | 318.4 | 185.0 |
| 19.6 to 20.5 | 6.1 | 24.7 | 72.0 | 120.8 | 191.4 | 102.7 |
| 20.5 to 21.5 | 4.5 | 21.0 | 60.9 | 108.2 | 161.8 | 84.3 |
| 21.5 to 22.4 | 4.4 | 19.7 | 65.4 | 108.2 | 168.2 | 87.1 |
| 22.4 to 23.3 | 2.9 | 14.9 | 38.5 | 75.4 | 117.1 | 57.5 |
| 23.3 to 24.3 | 1.5 | 7.7 | 19.2 | 35.8 | 52.1 | 26.7 |
| 24.3 to 25.2 | 0.5 | 3.1 | 7.5 | 13.6 | 18.3 | 9.7 |
| 25.2 to 26.1 | 1.7 | 9.7 | 25.3 | 48.6 | 68.0 | 34.2 |
| 26.1 to 27.1 | 2.1 | 9.9 | 30.5 | 59.3 | 87.5 | 40.5 |
| 27.1 to 28.0 | 0.6 | 3.2 | 9.0 | 14.6 | 28.8 | 11.5 |
| 28.0 to 28.9 | 0.5 | 2.1 | 6.0 | 13.2 | 21.3 | 8.6 |
| 28.9 to 29.9 | 0.7 | 2.4 | 8.0 | 14.2 | 19.2 | 9.3 |
| 29.9 to 30.8 | 0.9 | 3.2 | 11.3 | 16.0 | 25.1 | 11.9 |
| 30.8 to 31.7 | 0.8 | 2.8 | 10.2 | 15.0 | 25.1 | 11.0 |
| 31.7 to 32.7 | 1.3 | 4.9 | 14.2 | 32.3 | 42.0 | 19.1 |
| 32.7 to 33.6 | 3.0 | 9.8 | 27.2 | 59.9 | 83.1 | 36.5 |
| 33.6 to 34.5 | 3.0 | 9.6 | 30.0 | 59.1 | 85.2 | 36.9 |
| 34.5 to 35.5 | 1.0 | 3.4 | 9.5 | 19.2 | 27.3 | 12.0 |
| 35.5 to 36.4 | 0.3 | 1.0 | 3.7 | 6.2 | 9.7 | 4.2 |

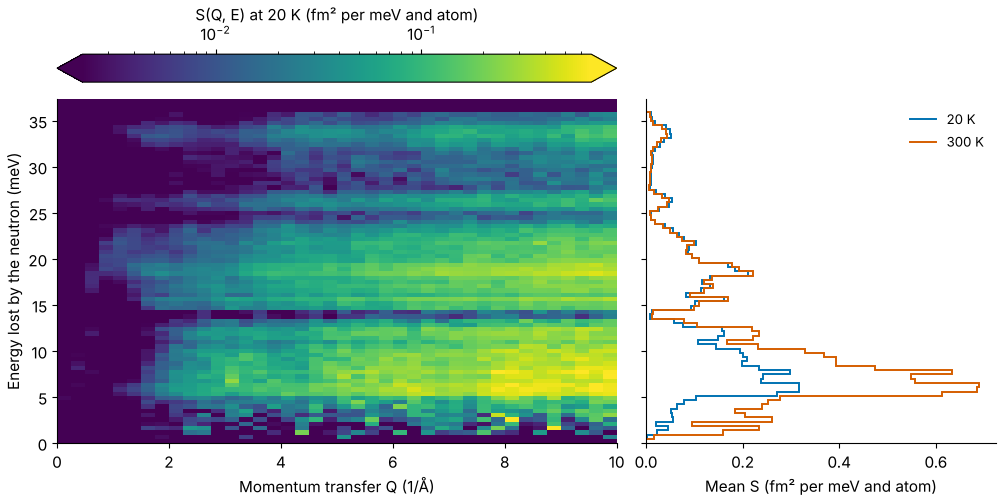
The coherent one-phonon scattering by a powder of F2-2 at 20 K (left, on a logarithmic scale), and its mean over Q from 2 to 10 1/Å at two temperatures (right). The speckle comes from sampling 100 vectors in each shell of Q.

These are the peaks of the mean spectrum at 20 K. A peak is a bin, 0.47 meV wide, that stands over three combined standard errors above the dip between it and any higher one. The search starts after the first bin that lies wholly above 0.1 THz, and at most the ten highest are listed.

| Energy (meV) | THz | S (fm² per meV and atom) | Standard error of S over ten batches of directions |
| --- | --- | --- | --- |
| 6.3 | 1.52 | 0.3169 | ±0.0128 |
| 7.7 | 1.86 | 0.2978 | ±0.0078 |
| 11.9 | 2.88 | 0.1617 | ±0.0066 |
| 15.6 | 3.78 | 0.1613 | ±0.0034 |
| 17.0 | 4.12 | 0.1325 | ±0.0026 |
| 18.4 | 4.46 | 0.2102 | ±0.0026 |
| 21.7 | 5.25 | 0.1028 | ±0.0035 |
| 26.4 | 6.37 | 0.0539 | ±0.0019 |
| 33.4 | 8.07 | 0.0523 | ±0.0014 |

### Limits

As a test, six supercells were drawn from the harmonic phonons' own distribution of displacements, with zero-point motion. This is the rms force that the harmonic constants miss in them, as a share of the whole, at the first of 100, 300 and 600 K where it passes 40%. A large share need not shift an element's mean frequency much.

| T (K) | All atoms of F2-2 | Na | Zn | As | Se |
| --- | --- | --- | --- | --- | --- |
| 600 | 46% | 42% | 49% | 35% | 55% |

The bars cover the sampling alone. Incoherent scattering, absorption, scattering by several phonons and the modes' widths are left out, as is which Q and E an instrument can reach. In F2-2 46% of the rms force at 600 K isn't harmonic, so its values at that temperature and above are rough. No separate long-range electric term is added to the phonons, so the splitting of longitudinal from transverse optical modes is missing at Γ and rough near it.

## Powder patterns and thermal motion of polymorph F2-2

DFT here is VASP in r²SCAN+rVV10.

The phonons here are calculated in the learned interatomic potential that was used for the structure search.

A powder pattern is how a laboratory would recognise the phase. The lines' places follow from the cell by Bragg's law, λ = 2d sin θ, and their strengths from the structure factor F = Σ f·exp(−2π² g·U·g)·exp(2πi g·r), summed over the atoms. Here g is the reciprocal vector of length 1/d, r an atom's place, U its tensor of mean square displacements, and f its scattering strength. For X-rays f starts at the atomic number and falls with sin θ/λ, and for neutrons it's a fixed length, which doesn't grow with the atomic number. Both come from standard tables for neutral, natural atoms. The wavelength is set to λ = 1.5406 Å (copper Kα₁) throughout.

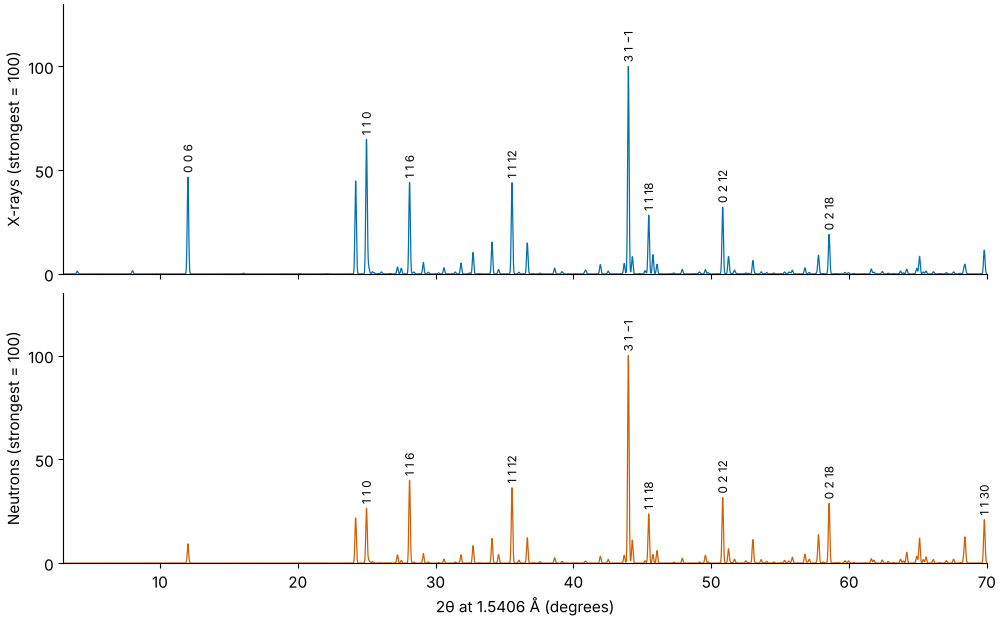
The calculated powder pattern of F2-2, for X-rays (top) and neutrons (bottom). Lines are given a full width of 0.12°, and some strong peaks are labelled, in the conventional cell of F2-2, by the reflection that adds the most at their top.

### Polymorph F2-2

DFT's static cell, in Cm, has a = 7.098, b = 4.098 and c = 43.757 Å, with α = 90.0°, β = 93.1° and γ = 90.0°. The thermal strain comes from the learned potential's phonons in twelve strained cells. To first order it is the elastic compliance times Σ E·γ/V, where E is a mode's energy with its zero-point part, γ its Grüneisen tensor and V the volume. At 300 K that gives 0.37%, 0.37% and 0.91% along a, b and c. The cell then has a = 7.125, b = 4.113 and c = 44.155 Å, with α = 90.0°, β = 93.1° and γ = 90.0°, which is 1.7% larger in volume. The fractional coordinates are left as DFT's.

#### Thermal motion

An atom of mass m has U = Σ E·e·e*/(m·ω²), averaged over the mesh's wave vectors and summed over the branches, where E is a mode's energy with its zero-point part and e the atom's part of its eigenvector. These come from the learned potential's harmonic phonons, on a mesh of 20×20×2. A finite mesh misses a little of the longest waves' motion. At 300 K the distinct sites have the following, in Å², with B = 8π²U for the mean.

| Element and Wyckoff letter | x | y | z | Least U | Middle | Greatest | Mean U | B |
| --- | --- | --- | --- | --- | --- | --- | --- | --- |
| Na a | 0.5983 | 0.5000 | 0.2273 | 0.0182 | 0.0234 | 0.0234 | 0.0217 | 1.71 |
| Na a | 0.6552 | 0.5000 | 0.3932 | 0.0197 | 0.0232 | 0.0232 | 0.0220 | 1.74 |
| Na a | 0.8141 | 0.5000 | 0.8908 | 0.0200 | 0.0234 | 0.0235 | 0.0223 | 1.76 |
| Na a | 0.3741 | 0.0000 | 0.0581 | 0.0208 | 0.0235 | 0.0236 | 0.0226 | 1.79 |
| Na a | 0.7082 | 0.5000 | 0.5590 | 0.0178 | 0.0220 | 0.0221 | 0.0206 | 1.63 |
| Na a | 0.7593 | 0.5000 | 0.7249 | 0.0186 | 0.0227 | 0.0228 | 0.0214 | 1.69 |
| Zn a | 0.0591 | 0.0000 | 0.1100 | 0.0104 | 0.0105 | 0.0198 | 0.0136 | 1.07 |
| Zn a | 0.2440 | 0.5000 | 0.1631 | 0.0139 | 0.0140 | 0.0146 | 0.0142 | 1.12 |
| Zn a | 0.4499 | 0.0000 | 0.2799 | 0.0100 | 0.0101 | 0.0418 | 0.0206 | 1.63 |
| Zn a | 0.3001 | 0.5000 | 0.3285 | 0.0136 | 0.0162 | 0.0163 | 0.0154 | 1.21 |
| Zn a | 0.6101 | 0.0000 | 0.7777 | 0.0101 | 0.0102 | 0.0373 | 0.0192 | 1.52 |
| Zn a | 0.4595 | 0.5000 | 0.8261 | 0.0137 | 0.0161 | 0.0162 | 0.0154 | 1.21 |
| Zn a | 0.6702 | 0.0000 | 0.9563 | 0.0139 | 0.0164 | 0.0164 | 0.0156 | 1.23 |
| Zn a | 0.0210 | 0.0000 | 0.0036 | 0.0104 | 0.0105 | 0.0340 | 0.0183 | 1.45 |
| Zn a | 0.5096 | 0.0000 | 0.4587 | 0.0137 | 0.0163 | 0.0163 | 0.0154 | 1.22 |
| Zn a | 0.3578 | 0.5000 | 0.5062 | 0.0099 | 0.0100 | 0.0421 | 0.0207 | 1.64 |
| Zn a | 0.5580 | 0.0000 | 0.6116 | 0.0100 | 0.0100 | 0.0370 | 0.0190 | 1.50 |
| Zn a | 0.4058 | 0.5000 | 0.6601 | 0.0137 | 0.0160 | 0.0161 | 0.0153 | 1.21 |
| As a | 0.2245 | 0.5000 | 0.1062 | 0.0086 | 0.0087 | 0.0157 | 0.0110 | 0.87 |
| As a | 0.2807 | 0.5000 | 0.2723 | 0.0084 | 0.0085 | 0.0136 | 0.0101 | 0.80 |
| As a | 0.4409 | 0.5000 | 0.7699 | 0.0085 | 0.0085 | 0.0138 | 0.0103 | 0.81 |
| As a | 0.1906 | 0.5000 | 0.0126 | 0.0087 | 0.0088 | 0.0141 | 0.0105 | 0.83 |
| As a | 0.5274 | 0.0000 | 0.5151 | 0.0083 | 0.0084 | 0.0135 | 0.0101 | 0.80 |
| As a | 0.3888 | 0.5000 | 0.6039 | 0.0083 | 0.0084 | 0.0138 | 0.0102 | 0.80 |
| Se a | 0.4177 | 0.0000 | 0.1845 | 0.0098 | 0.0099 | 0.0137 | 0.0112 | 0.88 |
| Se a | 0.4742 | 0.0000 | 0.3509 | 0.0099 | 0.0100 | 0.0146 | 0.0115 | 0.91 |
| Se a | 0.6336 | 0.0000 | 0.8485 | 0.0100 | 0.0100 | 0.0146 | 0.0115 | 0.91 |
| Se a | 0.4961 | 0.5000 | 0.9341 | 0.0102 | 0.0103 | 0.0150 | 0.0119 | 0.94 |
| Se a | 0.3357 | 0.5000 | 0.4366 | 0.0100 | 0.0100 | 0.0148 | 0.0116 | 0.92 |
| Se a | 0.5798 | 0.0000 | 0.6826 | 0.0099 | 0.0100 | 0.0147 | 0.0115 | 0.91 |

| T (K) | Mean U of Na | Mean U of Zn | Mean U of As | Mean U of Se |
| --- | --- | --- | --- | --- |
| 0 | 0.0056 | 0.0027 | 0.0018 | 0.0020 |
| 100 | 0.0087 | 0.0061 | 0.0039 | 0.0043 |
| 200 | 0.0150 | 0.0114 | 0.0071 | 0.0078 |
| 300 | 0.0218 | 0.0169 | 0.0104 | 0.0115 |
| 400 | 0.0287 | 0.0224 | 0.0137 | 0.0153 |
| 600 | 0.0427 | 0.0335 | 0.0205 | 0.0228 |
| 900 | 0.0638 | 0.0501 | 0.0306 | 0.0341 |

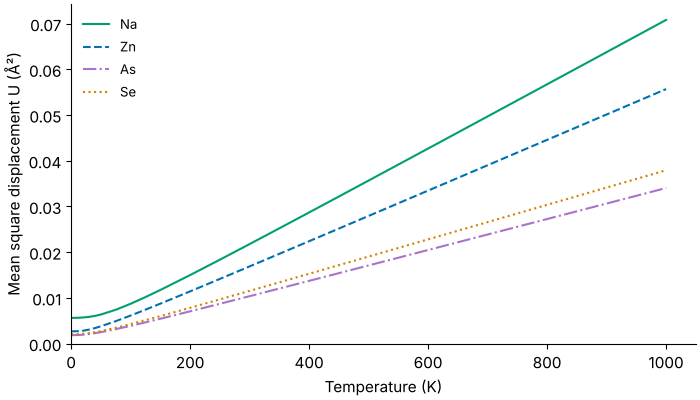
The harmonic mean square displacement along one direction in F2-2, averaged over directions and over each element's atoms. What remains at 0 K is zero-point motion.

#### The strongest X-ray line, worked through

For 3 1 −1, d = 2.0567 Å, so 2θ = 43.99° and sin θ/λ = 0.2431 per Å. Each element's sum is over its atoms in the calculated cell of 30, and holds their phases and thermal factors.

| Element | f (electrons) | Sum, real part | Imaginary part |
| --- | --- | --- | --- |
| Na | 7.72 | 4.974 | 2.054 |
| Zn | 22.73 | 10.414 | 4.339 |
| As | 24.63 | 5.314 | 2.227 |
| Se | 25.25 | 5.285 | 2.184 |

Adding f times each sum gives |F| = 584.2 electrons. The line's strength is |F|² times the number of equivalent reflections, 4, times the Lorentz and polarisation factor (1 + cos²2θ)/(sin²θ·cos θ) = 11.7. Neutrons have the same form without the factor 1 + cos²2θ.

#### Lines

From 2θ = 3.1° to 70°, 115 distinct reflections reach 1% of the strongest for X-rays or for neutrons. Reflections that overlap are listed apart.

| h k l | d (Å) | 2θ (°) | Equivalents | X-ray F (electrons) | X-ray strength (strongest = 100) | Neutron F (fm) | Neutron strength (strongest = 100) |
| --- | --- | --- | --- | --- | --- | --- | --- |
| 0 0 2 | 22.0460 | 4.00 | 2 | 9.9 | 2.0 | 0.5 | 0.1 |
| 0 0 4 | 11.0230 | 8.01 | 2 | 21.5 | 2.4 | 0.6 | 0.0 |
| 0 0 6 | 7.3487 | 12.03 | 2 | 176.6 | 70.1 | 25.6 | 14.0 |
| 0 0 12 | 3.6743 | 24.20 | 2 | 354.7 | 67.3 | 77.7 | 32.7 |
| 2 0 −1 | 3.5610 | 24.99 | 2 | 231.7 | 26.9 | 46.0 | 10.8 |
| 1 1 0 | 3.5610 | 24.99 | 4 | 236.2 | 55.8 | 47.0 | 22.5 |
| 2 0 0 | 3.5573 | 25.01 | 2 | 109.4 | 6.0 | 22.8 | 2.6 |
| 1 1 −1 | 3.5571 | 25.01 | 4 | 102.6 | 10.5 | 21.3 | 4.6 |
| 1 1 1 | 3.5419 | 25.12 | 4 | 56.3 | 3.1 | 10.1 | 1.0 |
| 2 0 −2 | 3.5417 | 25.12 | 2 | 62.9 | 2.0 | 11.3 | 0.6 |
| 1 1 −2 | 3.5303 | 25.21 | 4 | 32.0 | 1.0 | 9.2 | 0.9 |
| 1 1 2 | 3.5008 | 25.42 | 4 | 33.2 | 1.1 | 8.5 | 0.7 |
| 1 1 −4 | 3.4153 | 26.07 | 4 | 33.3 | 1.0 | 4.0 | 0.1 |
| 1 1 5 | 3.2718 | 27.23 | 4 | 61.4 | 3.2 | 20.8 | 3.8 |
| 2 0 −6 | 3.2709 | 27.24 | 2 | 68.4 | 2.0 | 23.0 | 2.3 |
| 2 0 5 | 3.2397 | 27.51 | 2 | 58.1 | 1.4 | 12.5 | 0.7 |
| 1 1 −6 | 3.2387 | 27.52 | 4 | 58.7 | 2.8 | 12.5 | 1.3 |
| 1 1 6 | 3.1716 | 28.11 | 4 | 239.5 | 44.8 | 70.7 | 40.6 |
| 2 0 −7 | 3.1706 | 28.12 | 2 | 235.3 | 21.6 | 69.3 | 19.6 |
| 1 1 7 | 3.0651 | 29.11 | 4 | 84.9 | 5.2 | 23.8 | 4.3 |
| 2 0 −8 | 3.0641 | 29.12 | 2 | 93.1 | 3.1 | 26.3 | 2.6 |
| 2 0 8 | 2.9188 | 30.60 | 2 | 69.4 | 1.6 | 16.8 | 1.0 |
| 1 1 −9 | 2.9177 | 30.62 | 4 | 67.4 | 3.0 | 16.3 | 1.8 |
| 2 0 9 | 2.8083 | 31.84 | 2 | 93.1 | 2.6 | 24.8 | 2.0 |
| 1 1 −10 | 2.8072 | 31.85 | 4 | 94.6 | 5.3 | 25.2 | 4.1 |
| 1 1 10 | 2.7349 | 32.72 | 4 | 138.4 | 10.8 | 37.9 | 8.8 |
| 2 0 −11 | 2.7339 | 32.73 | 2 | 132.1 | 4.9 | 36.1 | 4.0 |
| 1 1 11 | 2.6276 | 34.09 | 4 | 169.2 | 14.7 | 44.7 | 11.3 |
| 2 0 −12 | 2.6266 | 34.11 | 2 | 182.3 | 8.6 | 48.3 | 6.6 |
| 2 0 11 | 2.5930 | 34.56 | 2 | 62.6 | 1.0 | 26.8 | 2.0 |
| 1 1 −12 | 2.5919 | 34.58 | 4 | 62.2 | 1.9 | 27.1 | 4.0 |
| 1 1 12 | 2.5237 | 35.54 | 4 | 309.4 | 45.0 | 84.2 | 37.2 |
| 2 0 −13 | 2.5228 | 35.56 | 2 | 303.7 | 21.7 | 82.6 | 17.9 |
| 1 1 −13 | 2.4893 | 36.05 | 4 | 43.1 | 0.8 | 16.6 | 1.4 |
| 0 0 18 | 2.4496 | 36.66 | 2 | 319.4 | 22.4 | 86.2 | 18.4 |
| 1 1 14 | 2.3285 | 38.64 | 4 | 85.2 | 2.8 | 24.2 | 2.7 |
| 2 0 −15 | 2.3277 | 38.65 | 2 | 84.7 | 1.4 | 24.1 | 1.3 |
| 1 1 −15 | 2.2972 | 39.18 | 4 | 53.6 | 1.1 | 13.7 | 0.8 |
| 0 0 20 | 2.2046 | 40.90 | 2 | 116.0 | 2.3 | 23.8 | 1.2 |
| 1 1 16 | 2.1518 | 41.95 | 4 | 119.6 | 4.7 | 29.6 | 3.4 |
| 2 0 −17 | 2.1510 | 41.97 | 2 | 116.1 | 2.2 | 28.9 | 1.6 |
| 1 1 −17 | 2.1236 | 42.54 | 4 | 65.5 | 1.4 | 21.2 | 1.7 |
| 1 1 17 | 2.0704 | 43.68 | 4 | 126.2 | 4.7 | 31.4 | 3.6 |
| 2 0 −18 | 2.0696 | 43.70 | 2 | 139.7 | 2.9 | 34.9 | 2.2 |
| 3 1 −1 | 2.0567 | 43.99 | 4 | 584.2 | 100.0 | 167.1 | 100.0 |
| 0 2 0 | 2.0567 | 43.99 | 2 | 585.0 | 50.1 | 167.3 | 50.1 |
| 2 0 17 | 2.0446 | 44.27 | 2 | 166.6 | 4.0 | 54.9 | 5.3 |
| 1 1 −18 | 2.0438 | 44.28 | 4 | 173.3 | 8.7 | 57.0 | 11.5 |
| 0 0 22 | 2.0042 | 45.21 | 2 | 132.7 | 2.4 | 31.5 | 1.7 |
| 1 1 18 | 1.9935 | 45.46 | 4 | 327.1 | 29.1 | 84.8 | 24.3 |
| 2 0 −19 | 1.9928 | 45.48 | 2 | 321.9 | 14.1 | 83.4 | 11.8 |
| 3 1 5 | 1.9808 | 45.77 | 4 | 131.9 | 4.7 | 24.9 | 2.1 |
| 0 2 6 | 1.9806 | 45.78 | 4 | 132.3 | 4.7 | 25.0 | 2.1 |
| 3 1 −7 | 1.9804 | 45.78 | 4 | 132.4 | 4.7 | 25.0 | 2.1 |
| 2 0 18 | 1.9691 | 46.06 | 2 | 140.0 | 2.6 | 45.0 | 3.3 |
| 1 1 −19 | 1.9684 | 46.08 | 4 | 131.0 | 4.5 | 42.2 | 5.9 |
| 2 0 19 | 1.8979 | 47.89 | 2 | 93.7 | 1.1 | 26.8 | 1.1 |
| 1 1 −20 | 1.8972 | 47.91 | 4 | 97.2 | 2.3 | 28.0 | 2.4 |
| 0 0 24 | 1.8372 | 49.58 | 2 | 167.5 | 3.1 | 62.2 | 5.6 |
| 3 1 11 | 1.7950 | 50.82 | 4 | 277.4 | 16.2 | 75.4 | 15.9 |
| 0 2 12 | 1.7947 | 50.84 | 4 | 278.4 | 16.4 | 75.7 | 16.1 |
| 3 1 −13 | 1.7943 | 50.85 | 4 | 278.8 | 16.4 | 75.8 | 16.1 |
| 4 0 −1 | 1.7810 | 51.25 | 2 | 187.5 | 3.6 | 46.3 | 3.0 |
| 2 2 −1 | 1.7810 | 51.25 | 4 | 181.0 | 6.8 | 44.6 | 5.5 |
| 2 2 0 | 1.7805 | 51.27 | 4 | 85.5 | 1.5 | 22.2 | 1.4 |
| 1 1 −22 | 1.7668 | 51.70 | 4 | 96.3 | 1.9 | 26.9 | 2.0 |
| 2 2 −6 | 1.7411 | 52.52 | 4 | 53.6 | 0.6 | 21.8 | 1.3 |
| 4 0 5 | 1.7258 | 53.02 | 2 | 188.2 | 3.4 | 67.6 | 6.0 |
| 2 2 −7 | 1.7255 | 53.03 | 4 | 182.1 | 6.4 | 65.3 | 11.2 |
| 2 2 −8 | 1.7077 | 53.63 | 4 | 71.2 | 0.9 | 24.6 | 1.5 |
| 0 0 26 | 1.6958 | 54.03 | 2 | 105.3 | 1.0 | 31.2 | 1.2 |
| 2 2 9 | 1.6593 | 55.32 | 4 | 73.2 | 0.9 | 23.6 | 1.4 |
| 4 0 9 | 1.6440 | 55.88 | 2 | 110.0 | 1.0 | 36.7 | 1.6 |
| 2 2 −11 | 1.6435 | 55.90 | 4 | 100.8 | 1.7 | 33.6 | 2.7 |
| 4 0 10 | 1.6198 | 56.79 | 2 | 120.9 | 1.2 | 38.5 | 1.7 |
| 2 2 −12 | 1.6193 | 56.81 | 4 | 141.7 | 3.3 | 45.3 | 4.8 |
| 2 2 11 | 1.6113 | 57.12 | 4 | 51.9 | 0.4 | 25.5 | 1.5 |
| 4 0 11 | 1.5946 | 57.77 | 2 | 246.9 | 4.8 | 80.2 | 7.3 |
| 2 2 −13 | 1.5941 | 57.79 | 4 | 238.6 | 9.0 | 77.5 | 13.7 |
| 3 1 17 | 1.5755 | 58.54 | 4 | 249.8 | 9.6 | 80.4 | 14.5 |
| 0 2 18 | 1.5751 | 58.56 | 4 | 250.9 | 9.6 | 80.8 | 14.6 |
| 3 1 −19 | 1.5748 | 58.57 | 4 | 251.5 | 9.7 | 81.0 | 14.6 |
| 1 1 −26 | 1.5472 | 59.72 | 4 | 73.7 | 0.8 | 23.8 | 1.2 |
| 2 2 −15 | 1.5412 | 59.97 | 4 | 66.6 | 0.6 | 22.6 | 1.1 |
| 3 1 19 | 1.5042 | 61.61 | 4 | 94.0 | 1.2 | 23.0 | 1.1 |
| 0 2 20 | 1.5039 | 61.62 | 4 | 92.7 | 1.2 | 22.5 | 1.1 |
| 3 1 −21 | 1.5035 | 61.64 | 4 | 91.3 | 1.1 | 22.1 | 1.0 |
| 1 1 −27 | 1.4996 | 61.82 | 4 | 79.9 | 0.9 | 26.0 | 1.4 |
| 2 2 −17 | 1.4865 | 62.42 | 4 | 93.5 | 1.2 | 27.4 | 1.5 |
| 2 2 −18 | 1.4589 | 63.74 | 4 | 114.9 | 1.7 | 33.5 | 2.2 |
| 1 1 −28 | 1.4546 | 63.95 | 4 | 68.7 | 0.6 | 23.8 | 1.1 |
| 2 2 17 | 1.4500 | 64.18 | 4 | 134.3 | 2.3 | 51.4 | 5.1 |
| 4 0 −19 | 1.4495 | 64.21 | 2 | 144.9 | 1.3 | 55.3 | 3.0 |
| 3 1 21 | 1.4357 | 64.90 | 4 | 105.1 | 1.3 | 29.3 | 1.6 |
| 0 2 22 | 1.4354 | 64.91 | 4 | 106.9 | 1.4 | 29.9 | 1.7 |
| 3 1 −23 | 1.4351 | 64.93 | 4 | 108.6 | 1.4 | 30.4 | 1.8 |
| 4 0 17 | 1.4317 | 65.10 | 2 | 275.0 | 4.6 | 82.5 | 6.5 |
| 2 2 −19 | 1.4312 | 65.13 | 4 | 267.2 | 8.6 | 80.1 | 12.2 |
| 1 1 28 | 1.4262 | 65.38 | 4 | 92.1 | 1.0 | 30.4 | 1.8 |
| 2 2 18 | 1.4223 | 65.58 | 4 | 113.8 | 1.5 | 42.2 | 3.4 |
| 4 0 −20 | 1.4218 | 65.61 | 2 | 99.1 | 0.6 | 36.9 | 1.3 |
| 1 1 −29 | 1.4120 | 66.13 | 4 | 95.8 | 1.1 | 30.4 | 1.7 |
| 2 2 19 | 1.3948 | 67.05 | 4 | 76.2 | 0.7 | 25.1 | 1.2 |
| 1 1 29 | 1.3850 | 67.58 | 4 | 91.1 | 0.9 | 31.7 | 1.8 |
| 2 0 −30 | 1.3846 | 67.60 | 2 | 100.7 | 0.6 | 35.1 | 1.1 |
| 2 0 29 | 1.3719 | 68.32 | 2 | 122.9 | 0.8 | 36.1 | 1.2 |
| 1 1 −30 | 1.3715 | 68.34 | 4 | 129.4 | 1.8 | 38.1 | 2.6 |
| 3 1 23 | 1.3705 | 68.40 | 4 | 140.8 | 2.2 | 58.8 | 6.2 |
| 0 2 24 | 1.3701 | 68.42 | 4 | 141.8 | 2.2 | 59.3 | 6.3 |
| 3 1 −25 | 1.3698 | 68.43 | 4 | 142.5 | 2.2 | 59.6 | 6.3 |
| 5 1 −2 | 1.3464 | 69.80 | 4 | 149.3 | 2.3 | 42.2 | 3.1 |
| 4 2 −1 | 1.3464 | 69.80 | 4 | 158.0 | 2.6 | 44.8 | 3.5 |
| 1 3 0 | 1.3463 | 69.80 | 4 | 155.5 | 2.5 | 44.0 | 3.4 |
| 1 1 30 | 1.3460 | 69.82 | 4 | 235.5 | 5.8 | 88.9 | 13.7 |
| 2 0 −31 | 1.3456 | 69.84 | 2 | 232.8 | 2.8 | 87.9 | 6.7 |

### Limits

As a test, six supercells were drawn from the harmonic phonons' own distribution of displacements, with zero-point motion. This is the rms force that the harmonic constants miss in them, as a share of the whole, at the first of 100, 300 and 600 K where it passes 40%. A large share need not shift an element's mean frequency much.

| T (K) | All atoms of F2-2 | Na | Zn | As | Se |
| --- | --- | --- | --- | --- | --- |
| 600 | 46% | 42% | 49% | 35% | 55% |

Texture, absorption, anomalous scattering and diffuse scattering are left out. In F2-2 46% of the rms force at 600 K isn't harmonic, so its values at that temperature and above are rough. No separate long-range electric term is added to the phonons, so the splitting of longitudinal from transverse optical modes is missing at Γ and rough near it.

## Local structure and the atoms' vibrations of polymorph F2-2

The phonons here are calculated in the learned interatomic potential that was used for the structure search.

Total scattering and X-ray absorption fine structure see distances between atoms, blurred by vibration. Neighbours tend to move together, so the blur is less than their separate motions would give. For two atoms joined by the unit vector d, the mean square relative displacement is σ² = d·U₁·d + d·U₂·d − 2⟨(d·u₁)(d·u₂)⟩, where U is an atom's own mean square displacement and the last term is summed over all the phonons with their phases.

### Polymorph F2-2

The phonons are the learned potential's, from a supercell of 630 atoms and a mesh of 20×20×2 wave vectors. Distances are those of its static structure, with no thermal expansion.

#### Near contacts

Each row is a set of contacts that symmetry makes equal, in the first shell of its two elements. Two elements are listed if their shortest distance is within 1.25 times the larger of their nearest-neighbour distances. A shell ends at the widest gap in their distances that begins within 1.35 times the shortest. σ² is in Å². The last column is the share of the two atoms' separate motion at 300 K that their moving together removes.

| Pair | Length (Å) | In the primitive cell | σ² at 20 K | σ² at 100 K | σ² at 200 K | σ² at 300 K | σ² at 450 K | σ² at 600 K | Correlation |
| --- | --- | --- | --- | --- | --- | --- | --- | --- | --- |
| Na–Zn | 3.291 | 3 | 0.0074 | 0.0108 | 0.0183 | 0.0265 | 0.0391 | 0.0518 | 29% |
| Na–Zn | 3.320 | 3 | 0.0076 | 0.0120 | 0.0208 | 0.0303 | 0.0448 | 0.0595 | 30% |
| Na–Zn | 3.327 | 3 | 0.0077 | 0.0125 | 0.0217 | 0.0317 | 0.0468 | 0.0621 | 31% |
| Na–Zn | 3.334 | 3 | 0.0077 | 0.0125 | 0.0218 | 0.0317 | 0.0469 | 0.0623 | 32% |
| Na–Zn | 3.335 | 3 | 0.0077 | 0.0123 | 0.0213 | 0.0310 | 0.0458 | 0.0608 | 30% |
| Na–Zn | 3.378 | 3 | 0.0080 | 0.0127 | 0.0222 | 0.0323 | 0.0478 | 0.0635 | 28% |
| Na–Zn | 3.675 | 3 | 0.0072 | 0.0107 | 0.0181 | 0.0262 | 0.0387 | 0.0513 | 24% |
| Na–Zn | 3.702 | 3 | 0.0074 | 0.0109 | 0.0186 | 0.0270 | 0.0399 | 0.0528 | 25% |
| Na–Zn | 3.702 | 3 | 0.0073 | 0.0108 | 0.0183 | 0.0265 | 0.0391 | 0.0518 | 24% |
| Na–Zn | 3.709 | 3 | 0.0074 | 0.0110 | 0.0188 | 0.0272 | 0.0402 | 0.0533 | 25% |
| Na–Zn | 3.722 | 3 | 0.0074 | 0.0111 | 0.0189 | 0.0273 | 0.0404 | 0.0535 | 24% |
| Na–Zn | 3.723 | 3 | 0.0075 | 0.0111 | 0.0190 | 0.0275 | 0.0407 | 0.0539 | 24% |
| Na–As | 3.059 | 3 | 0.0064 | 0.0090 | 0.0149 | 0.0214 | 0.0314 | 0.0416 | 31% |
| Na–As | 3.082 | 3 | 0.0065 | 0.0091 | 0.0152 | 0.0219 | 0.0322 | 0.0426 | 29% |
| Na–As | 3.090 | 3 | 0.0066 | 0.0094 | 0.0158 | 0.0228 | 0.0335 | 0.0444 | 29% |
| Na–As | 3.092 | 3 | 0.0066 | 0.0094 | 0.0157 | 0.0226 | 0.0333 | 0.0441 | 29% |
| Na–As | 3.094 | 3 | 0.0069 | 0.0098 | 0.0164 | 0.0237 | 0.0350 | 0.0464 | 29% |
| Na–As | 3.166 | 3 | 0.0072 | 0.0106 | 0.0180 | 0.0261 | 0.0385 | 0.0511 | 23% |
| Na–Se | 3.015 | 3 | 0.0067 | 0.0092 | 0.0153 | 0.0221 | 0.0325 | 0.0430 | 34% |
| Na–Se | 3.016 | 3 | 0.0066 | 0.0091 | 0.0150 | 0.0216 | 0.0318 | 0.0421 | 34% |
| Na–Se | 3.021 | 3 | 0.0066 | 0.0091 | 0.0150 | 0.0216 | 0.0318 | 0.0421 | 34% |
| Na–Se | 3.021 | 3 | 0.0068 | 0.0093 | 0.0155 | 0.0224 | 0.0330 | 0.0436 | 34% |
| Na–Se | 3.037 | 3 | 0.0069 | 0.0096 | 0.0160 | 0.0231 | 0.0340 | 0.0451 | 32% |
| Na–Se | 3.040 | 3 | 0.0069 | 0.0096 | 0.0160 | 0.0231 | 0.0341 | 0.0451 | 31% |
| Zn–As | 2.377 | 3 | 0.0019 | 0.0021 | 0.0029 | 0.0039 | 0.0056 | 0.0073 | 80% |
| Zn–As | 2.397 | 3 | 0.0020 | 0.0023 | 0.0032 | 0.0043 | 0.0062 | 0.0081 | 78% |
| Zn–As | 2.397 | 3 | 0.0020 | 0.0023 | 0.0032 | 0.0043 | 0.0062 | 0.0081 | 77% |
| Zn–As | 2.398 | 3 | 0.0020 | 0.0023 | 0.0032 | 0.0044 | 0.0062 | 0.0081 | 77% |
| Zn–As | 2.404 | 3 | 0.0021 | 0.0023 | 0.0033 | 0.0045 | 0.0065 | 0.0085 | 77% |
| Zn–As | 2.406 | 3 | 0.0021 | 0.0024 | 0.0033 | 0.0045 | 0.0065 | 0.0085 | 77% |
| Zn–As | 2.472 | 1 | 0.0024 | 0.0028 | 0.0040 | 0.0056 | 0.0081 | 0.0106 | 79% |
| Zn–As | 2.474 | 1 | 0.0024 | 0.0028 | 0.0041 | 0.0057 | 0.0082 | 0.0108 | 79% |
| Zn–As | 2.477 | 1 | 0.0025 | 0.0028 | 0.0041 | 0.0057 | 0.0083 | 0.0109 | 79% |
| Zn–As | 2.478 | 1 | 0.0025 | 0.0028 | 0.0042 | 0.0058 | 0.0084 | 0.0110 | 79% |
| Zn–As | 2.479 | 1 | 0.0025 | 0.0028 | 0.0042 | 0.0058 | 0.0084 | 0.0110 | 79% |
| Zn–As | 2.506 | 1 | 0.0027 | 0.0031 | 0.0047 | 0.0067 | 0.0097 | 0.0128 | 78% |
| Zn–Se | 2.548 | 3 | 0.0030 | 0.0037 | 0.0060 | 0.0085 | 0.0124 | 0.0165 | 65% |
| Zn–Se | 2.559 | 3 | 0.0031 | 0.0041 | 0.0067 | 0.0096 | 0.0142 | 0.0187 | 64% |
| Zn–Se | 2.562 | 3 | 0.0031 | 0.0041 | 0.0068 | 0.0097 | 0.0142 | 0.0188 | 64% |
| Zn–Se | 2.564 | 3 | 0.0031 | 0.0042 | 0.0069 | 0.0098 | 0.0145 | 0.0191 | 63% |
| Zn–Se | 2.564 | 3 | 0.0031 | 0.0042 | 0.0068 | 0.0097 | 0.0143 | 0.0189 | 63% |
| Zn–Se | 2.565 | 3 | 0.0031 | 0.0042 | 0.0069 | 0.0098 | 0.0144 | 0.0191 | 63% |
| Zn–Se | 3.034 | 1 | 0.0071 | 0.0173 | 0.0329 | 0.0489 | 0.0730 | 0.0972 | 0% |
| Zn–Se | 3.044 | 1 | 0.0080 | 0.0212 | 0.0408 | 0.0607 | 0.0907 | 0.1208 | −7% |
| Zn–Se | 3.089 | 1 | 0.0079 | 0.0208 | 0.0399 | 0.0595 | 0.0889 | 0.1183 | −5% |
| Zn–Se | 3.093 | 1 | 0.0075 | 0.0187 | 0.0359 | 0.0533 | 0.0797 | 0.1061 | −3% |
| Zn–Se | 3.099 | 1 | 0.0075 | 0.0189 | 0.0362 | 0.0538 | 0.0804 | 0.1070 | −4% |

Where a shell is narrow, a measurement sees its thermal σ² and the static variance of its lengths added together. By kind, and split at any gap of over 0.2 Å, these are:

| Pair | Contacts in the primitive cell | Mean length (Å) | Static variance (Å²) | Thermal σ² at 20 K (Å²) | At 300 K | Range of lengths (Å) | Range of σ² at 300 K |
| --- | --- | --- | --- | --- | --- | --- | --- |
| Na–Zn from 3.29 Å | 18 | 3.331 | 0.0007 | 0.0077 | 0.0306 | 3.291 to 3.378 | 0.0265 to 0.0323 |
| Na–Zn from 3.67 Å | 18 | 3.705 | 0.0003 | 0.0074 | 0.0270 | 3.675 to 3.723 | 0.0262 to 0.0275 |
| Na–As | 18 | 3.097 | 0.0011 | 0.0067 | 0.0231 | 3.059 to 3.166 | 0.0214 to 0.0261 |
| Na–Se | 18 | 3.025 | 0.0001 | 0.0067 | 0.0223 | 3.015 to 3.040 | 0.0216 to 0.0231 |
| Zn–As | 24 | 2.418 | 0.0014 | 0.0021 | 0.0047 | 2.377 to 2.506 | 0.0039 to 0.0067 |
| Zn–Se from 2.55 Å | 18 | 2.560 | 0.0000 | 0.0031 | 0.0095 | 2.548 to 2.565 | 0.0085 to 0.0098 |
| Zn–Se from 3.03 Å | 5 | 3.072 | 0.0007 | 0.0076 | 0.0552 | 3.034 to 3.099 | 0.0489 to 0.0607 |

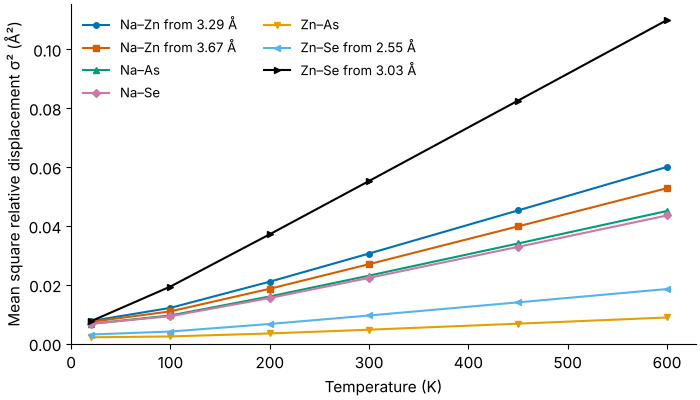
The mean σ² of each kind of near contact in F2-2. A stiff bond has a small value that rises slowly.

#### Pair distribution

Every pair within 13.5 Å adds a Gaussian of variance σ² at its distance. With ρᵢⱼ(r) the pairs of two elements per Å and per atom, each counted from both of its atoms, ρ the atoms per Å³ and w an element's weight, G(r) = Σ wᵢ·wⱼ·ρᵢⱼ(r)/(⟨w⟩²·r) − 4πr·ρ. Here ρ = 1/21.374. For X-rays w is taken as the atomic number, and for neutrons it is the natural element's scattering length in pymatgen's table. At 300 K, in 1/Å²:

| r (Å) | X-rays | neutrons |
| --- | --- | --- |
| 1.20 | −0.71 | −0.71 |
| 1.30 | −0.76 | −0.76 |
| 1.40 | −0.82 | −0.82 |
| 1.50 | −0.88 | −0.88 |
| 1.60 | −0.94 | −0.94 |
| 1.70 | −1.00 | −1.00 |
| 1.80 | −1.06 | −1.06 |
| 1.90 | −1.12 | −1.12 |
| 2.00 | −1.18 | −1.18 |
| 2.10 | −1.23 | −1.23 |
| 2.20 | −1.24 | −1.25 |
| 2.30 | 0.23 | −0.04 |
| 2.40 | 3.85 | 3.03 |
| 2.50 | 2.87 | 2.42 |
| 2.60 | 1.19 | 1.06 |
| 2.70 | −0.53 | −0.52 |
| 2.80 | −1.05 | −0.91 |
| 2.90 | −0.62 | −0.31 |
| 3.00 | 0.06 | 0.48 |
| 3.10 | 0.47 | 0.83 |
| 3.20 | 0.29 | 0.48 |
| 3.30 | −0.32 | −0.23 |
| 3.40 | −1.00 | −0.91 |
| 3.50 | −1.45 | −1.34 |
| 3.60 | −1.65 | −1.51 |
| 3.70 | −1.70 | −1.55 |
| 3.80 | −1.56 | −1.44 |
| 3.90 | −0.59 | −0.56 |
| 4.00 | 2.11 | 1.98 |
| 4.10 | 4.47 | 4.24 |
| 4.20 | 3.05 | 2.92 |
| 4.30 | 0.21 | 0.22 |
| 4.40 | −1.09 | −1.04 |
| 4.50 | −1.05 | −1.07 |
| 4.60 | −0.19 | −0.41 |
| 4.70 | 1.14 | 0.68 |
| 4.80 | 1.81 | 1.31 |
| 4.90 | 1.34 | 1.09 |
| 5.00 | 0.71 | 0.76 |
| 5.10 | 0.42 | 0.62 |
| 5.20 | −0.04 | 0.17 |
| 5.30 | −0.89 | −0.72 |
| 5.40 | −1.72 | −1.56 |
| 5.50 | −2.13 | −1.98 |
| 5.60 | −2.01 | −1.88 |
| 5.70 | −1.42 | −1.29 |
| 5.80 | −0.78 | −0.64 |
| 5.90 | −0.60 | −0.46 |
| 6.00 | −0.69 | −0.61 |
| 6.10 | −0.19 | −0.30 |
| 6.20 | 1.16 | 0.82 |
| 6.30 | 1.99 | 1.63 |
| 6.40 | 1.31 | 1.25 |
| 6.50 | 0.29 | 0.54 |
| 6.60 | −0.27 | 0.09 |
| 6.70 | −0.76 | −0.42 |
| 6.80 | −1.25 | −0.97 |
| 6.90 | −1.07 | −0.83 |
| 7.00 | 0.33 | 0.51 |
| 7.10 | 1.82 | 1.98 |
| 7.20 | 1.68 | 1.84 |
| 7.30 | 0.41 | 0.50 |
| 7.40 | −0.56 | −0.63 |
| 7.50 | −0.99 | −1.21 |
| 7.60 | −1.12 | −1.38 |
| 7.70 | −1.18 | −1.39 |
| 7.80 | −1.38 | −1.52 |
| 7.90 | −1.63 | −1.71 |
| 8.00 | −1.33 | −1.36 |

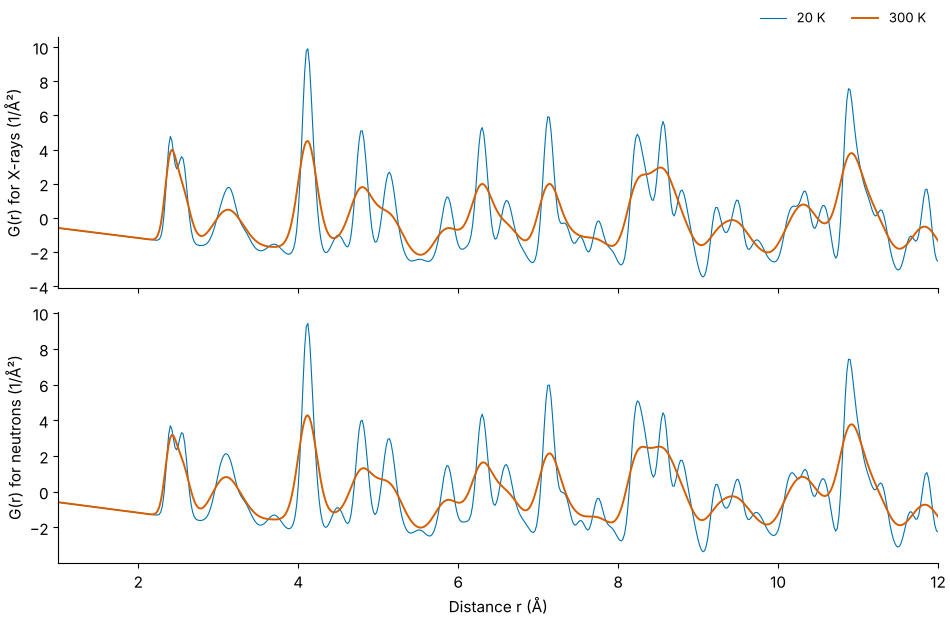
The reduced pair distribution function of F2-2 at 20 and 300 K, weighted for X-rays and for neutrons. The peaks' widths come from harmonic vibration alone, with no instrument's blur.

#### Kinetic energies and isotopes

An atom's kinetic energy K is half of its share of every mode's energy, and its mean force constant is its mass times its mean square angular frequency. K exceeds the classical 3kT/2 by an amount that, when hot, goes as the force constant over the mass, so among one element's sites the stiffest draws the heavy isotopes most. Modes too soft to count elsewhere are given their classical energy here. For a nominal isotope one unit heavier than the element's mean mass m, whether or not it has one, ln β = (K/kT − 3/2)/(m + 1), to first order in the mass. For the first site below at 300 K that is (40.331/25.852 − 1.5)/(22.99 + 1) = 2.50×10⁻³. Between two phases at equilibrium the difference of their 1000 ln β is the vibrational part of the fractionation, per thousand. In the heaviest elements the nucleus's size matters more.

| Element | Atoms | Nearest neighbour (Å) | K at 20 K (meV) | K at 300 K | K at 600 K | Force constant (N/m) | 1000 ln β at 300 K | At 600 K |
| --- | --- | --- | --- | --- | --- | --- | --- | --- |
| Na | 1 | 3.021 | 13.209 | 40.331 | 78.338 | 29 | 2.50 | 0.63 |
| Na | 1 | 3.015 | 12.853 | 40.246 | 78.295 | 27 | 2.37 | 0.60 |
| Na | 1 | 3.021 | 12.790 | 40.231 | 78.287 | 27 | 2.34 | 0.59 |
| Na | 1 | 3.094 | 12.558 | 40.178 | 78.260 | 26 | 2.26 | 0.57 |
| Na | 1 | 3.059 | 13.639 | 40.428 | 78.387 | 30 | 2.66 | 0.67 |
| Na | 1 | 3.016 | 13.211 | 40.329 | 78.337 | 29 | 2.50 | 0.63 |
| Zn | 1 | 2.377 | 14.325 | 41.047 | 78.710 | 120 | 1.32 | 0.34 |
| Zn | 1 | 2.506 | 12.116 | 40.229 | 78.288 | 76 | 0.85 | 0.21 |
| Zn | 1 | 2.398 | 13.422 | 40.860 | 78.614 | 110 | 1.21 | 0.31 |
| Zn | 1 | 2.472 | 12.046 | 40.247 | 78.297 | 77 | 0.86 | 0.22 |
| Zn | 1 | 2.397 | 13.467 | 40.860 | 78.614 | 110 | 1.21 | 0.31 |
| Zn | 1 | 2.474 | 11.999 | 40.235 | 78.291 | 76 | 0.85 | 0.21 |
| Zn | 1 | 2.478 | 12.000 | 40.235 | 78.291 | 76 | 0.85 | 0.21 |
| Zn | 1 | 2.406 | 13.331 | 40.792 | 78.579 | 107 | 1.17 | 0.30 |
| Zn | 1 | 2.479 | 12.063 | 40.247 | 78.297 | 77 | 0.86 | 0.22 |
| Zn | 1 | 2.404 | 13.297 | 40.812 | 78.589 | 108 | 1.18 | 0.30 |
| Zn | 1 | 2.397 | 13.481 | 40.865 | 78.616 | 111 | 1.22 | 0.31 |
| Zn | 1 | 2.477 | 11.987 | 40.230 | 78.289 | 76 | 0.85 | 0.21 |
| As | 1 | 2.377 | 16.176 | 41.509 | 78.945 | 166 | 1.39 | 0.35 |
| As | 1 | 2.398 | 16.377 | 41.514 | 78.946 | 166 | 1.39 | 0.35 |
| As | 1 | 2.397 | 16.309 | 41.495 | 78.937 | 165 | 1.38 | 0.35 |
| As | 1 | 2.406 | 16.124 | 41.426 | 78.901 | 161 | 1.35 | 0.34 |
| As | 1 | 2.404 | 16.264 | 41.468 | 78.922 | 163 | 1.37 | 0.35 |
| As | 1 | 2.397 | 16.313 | 41.498 | 78.938 | 165 | 1.39 | 0.35 |
| Se | 1 | 2.548 | 12.132 | 40.181 | 78.263 | 89 | 0.68 | 0.17 |
| Se | 1 | 2.564 | 11.929 | 40.134 | 78.239 | 86 | 0.66 | 0.17 |
| Se | 1 | 2.565 | 11.919 | 40.131 | 78.238 | 86 | 0.65 | 0.16 |
| Se | 1 | 2.562 | 11.878 | 40.126 | 78.235 | 85 | 0.65 | 0.16 |
| Se | 1 | 2.559 | 11.924 | 40.137 | 78.240 | 86 | 0.66 | 0.17 |
| Se | 1 | 2.564 | 11.902 | 40.129 | 78.236 | 85 | 0.65 | 0.16 |

### Limits

As a test, six supercells were drawn from the harmonic phonons' own distribution of displacements, with zero-point motion. This is the rms force that the harmonic constants miss in them, as a share of the whole, at the first of 100, 300 and 600 K where it passes 40%. A large share need not shift an element's mean frequency much.

| T (K) | All atoms of F2-2 | Na | Zn | As | Se |
| --- | --- | --- | --- | --- | --- |
| 600 | 46% | 42% | 49% | 35% | 55% |

The motion is harmonic, so the peaks are symmetric. These values have no error bar of their own. In F2-2 46% of the rms force at 600 K isn't harmonic, so its values at that temperature and above are rough. No separate long-range electric term is added to the phonons, so the splitting of longitudinal from transverse optical modes is missing at Γ and rough near it.

## Optical properties of NaZn2AsSe in polymorph F2-2

It is one ordered structure, in space group Cm.

#### Set-up

The cell has 30 atoms, and these vectors in Å, which fix the axes x, y and z and all fractional coordinates: a₁ = (0.0000, -4.0981, 0.0000); a₂ = (-3.5491, 2.0490, -0.0012); a₃ = (-1.1911, 2.0490, -43.6941). The ground state is that of r²SCAN+rVV10 in VASP, at 600 eV on a 7×7×1 mesh, with 312 valence electrons.

```
       N       E                     dE             d eps       ncg     rms          rms(c)
DAV:   1    -0.313006909504E+03   -0.31301E+03   -0.81211E+00 14340   0.225E+01    0.316E+00
DAV:   2    -0.312747655679E+03    0.25925E+00   -0.16559E+00 13620   0.203E+01    0.103E+00
DAV:   3    -0.312750336446E+03   -0.26808E-02   -0.25535E-01 15225   0.847E+00    0.488E-01
DAV:   4    -0.312746770645E+03    0.35658E-02   -0.44638E-02 14340   0.452E+00    0.202E-01
DAV:   5    -0.312746929499E+03   -0.15885E-03   -0.11732E-02 15405   0.109E+00    0.107E-01
DAV:   6    -0.312746442078E+03    0.48742E-03   -0.16375E-03 14265   0.662E-01    0.559E-02
DAV:   7    -0.312745912065E+03    0.53001E-03   -0.49648E-04 14010   0.284E-01    0.175E-02
DAV:   8    -0.312745842352E+03    0.69712E-04   -0.14749E-04 13350   0.185E-01    0.964E-03
DAV:   9    -0.312745821427E+03    0.20925E-04   -0.23587E-05  9885   0.586E-02    0.566E-03
DAV:  10    -0.312745790143E+03    0.31284E-04   -0.15202E-05  8850   0.499E-02    0.246E-03
DAV:  11    -0.312745783339E+03    0.68039E-05   -0.44494E-06  6375   0.245E-02
   1 F= -.31274578E+03 E0= -.31274578E+03  d E =-.109698E-13
```

Its density was then held while many empty bands were found on other meshes. ε₂ is the sum of the squared dipoles of all the vertical transitions at each energy, broadened by Gaussians of 0.1 eV, since tetrahedra need too much memory in so large a cell. This treats electrons and holes as independent, so it has no excitons, no local fields and no transitions that need a phonon. These are the optical run's main settings.

```
ENCUT = 600
NBANDS = 341
ISMEAR = 0
SIGMA = 0.1
METAGGA = R2SCAN
LUSE_VDW = True
BPARAM = 11.95
CPARAM = 0.0093
ICHARG = 11
LOPTICS = True
OMEGAMAX = 120
NEDOS = 12001
CSHIFT = 1e-06
```

#### Convergence

On the 4×4×1 mesh VASP's real part begins with the static tensor:

```
  frequency dependent      REAL DIELECTRIC FUNCTION (independent particle, no local field effects) density-density
     E(ev)        X           Y           Z
    0.000000   14.386020   14.387510    7.023560
```

On the 7×7×1 mesh VASP's real part begins with the static tensor:

```
  frequency dependent      REAL DIELECTRIC FUNCTION (independent particle, no local field effects) density-density
     E(ev)        X           Y           Z
    0.000000    9.585136    9.585588    6.919250
```

| Mesh | Distinct points | Bands | Complete to (eV) | Least direct gap (eV) | ε₁(0) along x | Along y | Along z | Mean |
| --- | --- | --- | --- | --- | --- | --- | --- | --- |
| 4×4×1 | 10 | 360 | 22.86 | 0.710 | 14.376 | 14.378 | 7.021 | 11.925 |
| 7×7×1 | 25 | 360 | 23.13 | 0.710 | 9.581 | 9.581 | 6.917 | 8.693 |

A run is complete up to its top band's lowest level, measured from the valence top. VASP rounds the number of bands up to suit its processors, so two meshes can have unlike numbers. The finer mesh is the one used from here on. As a check, the static limit was also summed directly from the dipoles at the mesh's points, as ε = 1 + (8π e²/V) Σ w r²/ΔE, where r² is the squared dipole as a mean over x, y and z, with e² = 14.400 eV Å, V = 635.51 Å³ and w each point's weight with its spins. That gives 8.693, against 8.697 from VASP. Up to 20 eV, where both runs are complete, this sum is 11.872 on the coarser mesh and 8.641 on the finer. The table shows how this sum and the oscillator strengths build up with the transitions' energy.

| Up to (eV) | ε₁(0) so far | Electrons' worth of strength |
| --- | --- | --- |
| 1 | 1.055 | 0.02 |
| 2 | 1.850 | 1.03 |
| 3 | 2.448 | 2.69 |
| 4 | 3.908 | 11.48 |
| 5 | 5.755 | 28.52 |
| 6 | 6.744 | 42.13 |
| 7 | 7.610 | 58.91 |
| 8 | 8.036 | 69.79 |
| 10 | 8.342 | 80.85 |
| 12 | 8.490 | 88.90 |
| 14 | 8.555 | 93.95 |
| 16 | 8.594 | 97.87 |
| 18 | 8.623 | 101.72 |
| 20 | 8.641 | 104.78 |
| 22 | 8.656 | 107.77 |
| 24 | 8.665 | 109.97 |
| 26 | 8.672 | 111.99 |
| 28 | 8.677 | 113.75 |
| 30 | 8.681 | 115.32 |
| all | 8.693 | 123.73 |

A complete set of bands would give about the cell's 312 electrons, so 188 are missing, all in transitions above 23.13 eV. One electron's strength at the energy ΔE adds (4π e² ħ²/mV)/ΔE² = 2.17 eV²/ΔE² to the static permittivity. So the permittivity here is too low, by at most 188 × 2.17/23.13² = 0.76, and by less as far as those transitions lie higher.

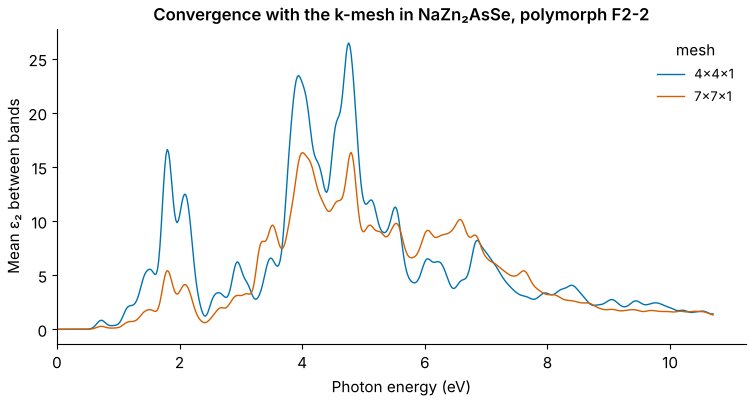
The mean ε₂ of transitions between bands on each k-mesh, as calculated, with no shift and no further smoothing.

#### The gap

The band edges were sought on the finer mesh and in a further run at the held density, at Γ and at the band edges' own points. These are VASP's levels in eV round the gap, where the edges and the least direct gap lie.

```
 k-point     1 :       0.0000    0.0000    0.0000
  band No.  band energies     occupation
    155       3.0941      2.00000
    156       3.0942      2.00000
    157       3.8040      0.00000
    158       4.0405      0.00000
```

So r²SCAN+rVV10 has the valence top at Γ and the conduction bottom at Γ, and its gap is 3.8040 − 3.0942 = 0.710 eV. The least direct gap is 0.710 eV, at Γ.

A semilocal functional tends to make gaps too narrow, so the levels were calculated again in the hybrid HSE06. A gap needs fewer k-points than a spectrum does. It was run at 500 eV on a 4×4×1 mesh, with the band edges' own points added at no weight where the mesh lacks them. r²SCAN was run first with the same settings and no rVV10, to give the starting orbitals and a gap to compare with.

```
 k-point     1 :       0.0000    0.0000    0.0000
  band No.  band energies     occupation
    155       3.1290      2.00000
    156       3.1291      2.00000
    157       3.8645      0.00000
    158       4.0909      0.00000
```

Its gap is 3.8645 − 3.1291 = 0.735 eV, and its least direct gap among these few points 0.735 eV. The hybrid then took these settings and cycles.

```
ENCUT = 500
NBANDS = 180
GGA = PE
LHFCALC = True
HFSCREEN = 0.20787
PRECFOCK = Fast
```

```
       N       E                     dE             d eps       ncg     rms          rms(c)
DAV:   1    -0.103224418470E+03   -0.10322E+03   -0.94962E+00  5460   0.326E+01    0.465E+00
DAV:   2    -0.103347408944E+03   -0.12299E+00   -0.14376E+00  5628   0.603E+00    0.379E+00
DAV:   3    -0.103324982830E+03    0.22426E-01   -0.65482E-02  4968   0.278E+00    0.280E+00
DAV:   4    -0.103316003115E+03    0.89797E-02   -0.18780E-02  4668   0.129E+00    0.199E+00
DAV:   5    -0.103311902064E+03    0.41011E-02   -0.36219E-03  3372   0.448E-01    0.142E+00
DAV:   6    -0.103309598861E+03    0.23032E-02   -0.12347E-03  2484   0.221E-01    0.105E+00
DAV:   7    -0.103308310700E+03    0.12882E-02   -0.94791E-04  2280   0.206E-01    0.734E-01
DAV:   8    -0.103307600902E+03    0.70980E-03   -0.48093E-04  2160   0.213E-01    0.541E-01
DAV:   9    -0.103307222851E+03    0.37805E-03   -0.50790E-04  2124   0.154E-01    0.394E-01
DAV:  10    -0.103307023675E+03    0.19918E-03   -0.39103E-04  2052   0.184E-01
   1 F= -.10330702E+03 E0= -.10330702E+03  d E =-.167374E-13
```

These are its levels at every point that was run.

```
 k-point     1 :       0.0000    0.0000    0.0000
  band No.  band energies     occupation
    155       2.8689      2.00000
    156       2.8691      2.00000
    157       3.9824      0.00000
    158       4.2807      0.00000
 k-point     2 :       0.2500    0.0000    0.0000
  band No.  band energies     occupation
    155       1.9610      2.00000
    156       1.9957      2.00000
    157       5.3290      0.00000
    158       5.4736      0.00000
 k-point     3 :       0.5000    0.0000    0.0000
  band No.  band energies     occupation
    155       1.3198      2.00000
    156       1.3601      2.00000
    157       4.4986      0.00000
    158       5.0161      0.00000
 k-point     4 :       0.0000    0.2500    0.0000
  band No.  band energies     occupation
    155       1.9608      2.00000
    156       1.9963      2.00000
    157       5.3313      0.00000
    158       5.4751      0.00000
 k-point     5 :       0.2500    0.2500    0.0000
  band No.  band energies     occupation
    155       1.3215      2.00000
    156       1.3949      2.00000
    157       5.0384      0.00000
    158       5.7348      0.00000
 k-point     6 :       0.5000    0.2500    0.0000
  band No.  band energies     occupation
    155       1.3264      2.00000
    156       1.3944      2.00000
    157       5.0357      0.00000
    158       5.7359      0.00000
 k-point     7 :      -0.2500    0.2500    0.0000
  band No.  band energies     occupation
    155       1.9610      2.00000
    156       1.9957      2.00000
    157       5.3295      0.00000
    158       5.4707      0.00000
 k-point     8 :       0.0000    0.5000    0.0000
  band No.  band energies     occupation
    155       1.3196      2.00000
    156       1.3607      2.00000
    157       4.5003      0.00000
    158       5.0142      0.00000
 k-point     9 :       0.2500    0.5000    0.0000
  band No.  band energies     occupation
    155       1.3254      2.00000
    156       1.3924      2.00000
    157       5.0383      0.00000
    158       5.7329      0.00000
 k-point    10 :       0.5000    0.5000    0.0000
  band No.  band energies     occupation
    155       1.3198      2.00000
    156       1.3602      2.00000
    157       4.5000      0.00000
    158       4.9980      0.00000
```

The valence top lies at Γ and the conduction bottom at Γ, so the gap is 3.9824 − 2.8691 = 1.113 eV. Among these points the least direct gap is 1.113 eV, at Γ. At the same settings the hybrid thus changes the gap by +0.378 eV. Those settings, with no rVV10, a lower cutoff and fewer points, take the gap from r²SCAN+rVV10's 0.710 to 0.735 eV, which no error bar here covers. Against the gap of the spectrum's own bands, HSE06's lies 1.1133 − 0.7098 = 0.4035 eV higher. Moving all their empty levels up by that puts their least direct gap at 0.710 + 0.403 = 1.11 eV.

For an error bar both were run again on a 3×3×1 mesh. First r²SCAN, then HSE06:

```
 k-point     1 :       0.0000    0.0000    0.0000
  band No.  band energies     occupation
    155       3.1599      2.00000
    156       3.1600      2.00000
    157       3.8857      0.00000
    158       4.1109      0.00000
```

```
 k-point     1 :       0.0000    0.0000    0.0000
  band No.  band energies     occupation
    155       2.8652      2.00000
    156       2.8654      2.00000
    157       4.0236      0.00000
    158       4.3228      0.00000
```

Here the gaps are 3.8857 − 3.1600 = 0.726 eV and 4.0236 − 2.8654 = 1.158 eV, so the hybrid's change is +0.432 eV. HSE06's gaps on the two meshes differ by |1.1133 − 1.1582| = 0.0449 eV.

Heavy atoms' orbitals make up part of the band edges, so r²SCAN was also run with spinors and spin–orbit coupling, self-consistently on a 4×4×1 mesh with the band edges' own points added. Without the coupling it gave edges that are already printed above. These are the edges with it, where each level holds one electron.

```
 k-point     1 :       0.0000    0.0000    0.0000
  band No.  band energies     occupation
    309       3.1727      1.00000
    310       3.1727      1.00000
    311       3.2180      1.00000
    312       3.2180      1.00000
    313       3.8650      0.00000
    314       3.8650      0.00000
    315       4.0916      0.00000
    316       4.0916      0.00000
```

The gap goes from 3.8645 − 3.1291 = 0.735 eV to 3.8650 − 3.2180 = 0.647 eV, a change of -0.088 eV. Added to HSE06's gap, that gives 1.02 eV. The spectrum below leaves the coupling out.

#### Which transitions are allowed

A transition's oscillator strength along an axis is f = ΔE |r|² / (ħ²/2m), with r the dipole between its two states, read from VASP's file WAVEDER. It is added up over degenerate levels, for one spin. ħ²/2m is 3.810 eV Å². Here and below, physical constants are CODATA's. V1 is the highest filled band and C1 the lowest empty one. Here a transition counts as allowed if f reaches 0.05 along some axis, as forbidden if it stays under 0.001, and as weak in between. These are the lowest at the points of the further run, among those from at most the 11 highest filled bands to at most the 7 lowest empty ones, with r²SCAN+rVV10's own energies.

At Γ:

| ΔE (eV) | From | To | r² along x, y, z (Å²) | f along x | f along y | f along z | Kind |
| --- | --- | --- | --- | --- | --- | --- | --- |
| 0.710 | V1+2 (As p 67%, Zn p 15% and Zn d 14%) | C1 (Zn s 47% and Se s 30%) | 0.9264, 0.9300, 0.0000 | 0.1726 | 0.1733 | 0.0000 | allowed |
| 0.750 | V3+4 (As p 68%, Zn p 14% and Zn d 14%) | C1 (Zn s 47% and Se s 30%) | 1.1129, 1.1056, 0.0001 | 0.2190 | 0.2176 | 0.0000 | allowed |
| 0.907 | V5+6 (As p 67%, Zn p 14% and Zn d 14%) | C1 (Zn s 47% and Se s 30%) | 0.4400, 0.4266, 0.0000 | 0.1047 | 0.1015 | 0.0000 | allowed |
| 0.935 | V7+8 (As p 68%, Zn p 15% and Zn d 14%) | C1 (Zn s 47% and Se s 30%) | 0.1341, 0.1472, 0.0000 | 0.0329 | 0.0361 | 0.0000 | weak |
| 0.946 | V1+2 (As p 67%, Zn p 15% and Zn d 14%) | C2 (Zn s 58% and Se s 21%) | 0.0103, 0.0100, 0.0000 | 0.0026 | 0.0025 | 0.0000 | weak |
| 0.986 | V3+4 (As p 68%, Zn p 14% and Zn d 14%) | C2 (Zn s 58% and Se s 21%) | 0.0735, 0.0715, 0.0000 | 0.0190 | 0.0185 | 0.0000 | weak |
| 1.000 | V9+10 (As p 67%, Zn p 15% and Zn d 14%) | C1 (Zn s 47% and Se s 30%) | 0.0641, 0.0620, 0.0000 | 0.0168 | 0.0163 | 0.0000 | weak |
| 1.026 | V1+2 (As p 67%, Zn p 15% and Zn d 14%) | C3 (Zn s 50% and Se s 24%) | 0.2181, 0.2206, 0.0000 | 0.0587 | 0.0594 | 0.0000 | allowed |
| 1.066 | V3+4 (As p 68%, Zn p 14% and Zn d 14%) | C3 (Zn s 50% and Se s 24%) | 0.0643, 0.0634, 0.0000 | 0.0180 | 0.0177 | 0.0000 | weak |
| 1.117 | V1+2 (As p 67%, Zn p 15% and Zn d 14%) | C4 (Zn s 55%, Se s 16% and As s 11%) | 0.0399, 0.0392, 0.0000 | 0.0117 | 0.0115 | 0.0000 | weak |
| 1.143 | V5+6 (As p 67%, Zn p 14% and Zn d 14%) | C2 (Zn s 58% and Se s 21%) | 0.3237, 0.3179, 0.0000 | 0.0971 | 0.0954 | 0.0000 | allowed |
| 1.157 | V3+4 (As p 68%, Zn p 14% and Zn d 14%) | C4 (Zn s 55%, Se s 16% and As s 11%) | 0.0810, 0.0837, 0.0000 | 0.0246 | 0.0254 | 0.0000 | weak |

The lowest transition, at Γ, goes from As p 67%, Zn p 15% and Zn d 14% to Zn s 47% and Se s 30%. It is allowed, with f = 0.173 along y.

#### The spectrum

These are rows of VASP's imaginary part, every 0.1 eV and then every 0.5, on the 7×7×1 mesh, from just under the gap, before any shift.

```
  frequency dependent IMAGINARY DIELECTRIC FUNCTION (independent particle, no local field effects) density-density
     E(ev)      X         Y         Z
    0.500000    0.002794    0.002812    0.000000
    0.600000    0.081436    0.081678    0.000003
    0.700000    0.368928    0.368649    0.000016
    0.800000    0.297576    0.296610    0.000013
    0.900000    0.169107    0.168539    0.000004
    1.000000    0.219603    0.218808    0.000005
    1.100000    0.708440    0.708901    0.000007
    1.200000    1.109469    1.110157    0.000022
    1.300000    1.279731    1.289386    0.000044
    1.400000    2.202753    2.207137    0.000039
    1.500000    2.796313    2.779583    0.001074
    1.600000    2.402677    2.402246    0.085509
    1.700000    4.250574    4.256483    0.939304
    1.800000    7.476701    7.483166    1.401778
    1.900000    5.530975    5.540245    0.302971
    2.000000    5.102591    5.123796    0.141226
    2.100000    6.007008    6.007575    0.246976
    2.200000    4.104564    4.088165    0.166373
    2.300000    1.706431    1.701189    0.086597
    2.400000    0.869849    0.869452    0.074484
    2.500000    1.223675    1.227088    0.303058
    2.600000    1.809864    1.805900    1.357962
    2.700000    1.942157    1.931690    2.192959
    2.800000    2.157779    2.169137    2.552646
    2.900000    3.314505    3.314679    2.445746
    3.000000    3.528618    3.510080    2.110086
    3.100000    3.872329    3.869955    2.132857
    3.200000    5.037582    5.026119    1.754881
    3.300000    9.835900    9.781209    2.882741
    3.400000    9.635350    9.718177    4.545988
    3.500000   11.722524   11.777657    5.213143
    3.600000    9.907184    9.852758    5.174225
    3.700000    8.659588    8.690821    5.376179
    3.800000   12.306479   12.391140    6.357733
    3.900000   16.506515   16.423397    9.253910
    4.000000   18.943674   18.437787   11.448247
    4.100000   17.771049   17.817999   11.528855
    4.200000   15.291651   15.759614   11.304578
    4.300000   11.973164   12.084041   12.686396
    4.400000   10.832393   10.839662   11.506573
    4.500000   11.570863   11.411404   10.720273
    4.600000   12.368890   12.275910   10.894812
    4.700000   14.727599   14.988584   10.541580
    4.800000   19.764623   19.641528    9.768958
    4.900000   13.756743   13.735165    7.985751
    5.000000    8.707443    8.813827    9.419617
    5.100000    8.833519    8.645981   11.144463
    5.200000    8.475237    8.384897   10.593886
    5.300000    7.822023    7.867974   10.952318
    5.400000    7.665426    7.711742   10.455507
    5.500000    9.495761    9.564594   10.180711
    5.600000    8.791921    8.834972    9.739187
    5.700000    6.704547    6.636326    7.806498
    5.800000    6.287743    6.261542    7.273472
    5.900000    6.768565    6.723156    8.293846
    6.000000    7.932391    7.964970   10.579048
    6.100000    7.980073    8.245924   10.364193
    6.200000    8.029834    7.988881    9.434431
    6.300000    8.771745    8.503512    9.027303
    6.400000    9.141333    9.146933    8.653600
    6.500000   10.333741   10.420099    8.070010
    6.600000   11.041302   11.112961    7.923858
    6.700000    9.509301    9.508873    7.069222
    6.800000    9.324101    9.303629    7.460635
    6.900000    8.186330    8.178673    7.324598
    7.000000    6.425834    6.316626    7.264951
    7.100000    5.559232    5.497354    7.481406
    7.200000    4.879334    4.997149    7.564369
    7.300000    4.296402    4.336812    7.434417
    7.400000    3.872282    3.836894    7.279710
    7.500000    4.364246    4.380445    6.092327
    7.600000    5.435137    5.430683    5.317027
    7.700000    4.912732    4.939995    4.583878
    7.800000    3.835252    3.860576    3.946059
    7.900000    3.384969    3.352886    3.659786
    8.000000    3.005141    2.970033    3.641932
    8.100000    2.958613    3.000712    3.609282
    8.200000    2.923356    2.917435    3.039658
    8.300000    2.849054    2.836728    2.420471
    8.400000    2.663514    2.666779    2.562281
    8.500000    2.482236    2.477988    2.566156
    8.600000    2.297267    2.289997    2.711900
    8.700000    2.170323    2.150267    2.822427
    8.800000    1.922393    1.907106    2.367119
    8.900000    1.724407    1.724757    2.092522
    9.000000    1.687140    1.718921    2.092868
    9.100000    1.717535    1.723323    1.956845
    9.200000    1.634357    1.598563    1.856013
    9.300000    1.719944    1.711220    1.899908
    9.400000    1.784660    1.798213    1.833589
    9.500000    1.704932    1.732191    1.658180
    9.600000    1.727031    1.736168    1.514285
    9.700000    1.828100    1.846878    1.554758
    9.800000    1.753859    1.740721    1.528749
    9.900000    1.647088    1.653725    1.627665
   10.000000    1.517955    1.529483    1.790240
   10.100000    1.468444    1.477947    1.916313
   10.200000    1.547912    1.530589    1.885724
   10.300000    1.582556    1.575834    1.660433
   10.400000    1.597029    1.596443    1.784140
   10.500000    1.512637    1.492137    1.904611
   10.600000    1.441680    1.415260    1.765925
   10.700000    1.240477    1.225766    1.504106
   11.000000    1.095693    1.106561    1.426679
   11.500000    1.032902    1.034604    1.267740
   12.000000    0.787169    0.786012    0.916442
   12.500000    0.665944    0.680792    0.788877
   13.000000    0.621183    0.615912    0.733812
   13.500000    0.564972    0.560774    0.676795
   14.000000    0.439732    0.439697    0.541925
   14.500000    0.459540    0.454057    0.554511
   15.000000    0.468392    0.468990    0.550653
   15.500000    0.386704    0.381601    0.404680
   16.000000    0.388624    0.392652    0.395337
   16.500000    0.429408    0.423508    0.405388
   17.000000    0.371639    0.368414    0.387706
   17.500000    0.346108    0.349799    0.396735
   18.000000    0.320644    0.315605    0.381540
   18.500000    0.265969    0.267401    0.337022
   19.000000    0.247536    0.245058    0.298428
   19.500000    0.252333    0.251495    0.259802
   20.000000    0.223154    0.224523    0.246415
   20.500000    0.231896    0.231733    0.280677
   21.000000    0.254055    0.255028    0.327299
   21.500000    0.234031    0.234720    0.255923
   22.000000    0.203234    0.205481    0.216584
   22.500000    0.182364    0.180058    0.178137
   23.000000    0.161732    0.160608    0.149032
```

Every transition under 30 eV was moved up by the 0.403 eV that brings the gap to HSE06's, with its dipole kept, and ε₁ was found again. That takes the mean static permittivity from 8.69 to 7.97, with principal values from 6.47 to 8.71.

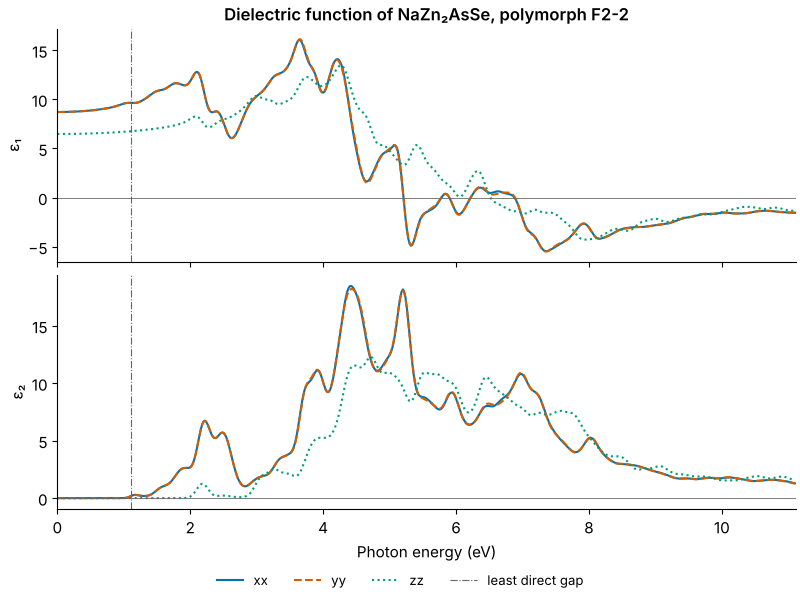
The real (top) and imaginary (bottom) diagonal parts of the dielectric tensor from independent transitions in r²SCAN+rVV10, moved up by 0.40 eV to HSE06's gap, smoothed by 0.05 eV.

The table gives the tensor that results, in the axes above, each value as a mean over 0.02 eV. The complex index is n + ik = √ε, the absorption coefficient is α = 4πk/λ, and the reflectance face on is |(√ε − 1)/(√ε + 1)|². In the table n, k and α are those of the mean of the tensor's diagonal, and R is the mean over its three principal polarisations.

| Energy (eV) | ε₁ xx | ε₁ yy | ε₁ zz | ε₁ xz | ε₂ xx | ε₂ yy | ε₂ zz | ε₂ xz | n | k | α (1/µm) | R (%) |
| --- | --- | --- | --- | --- | --- | --- | --- | --- | --- | --- | --- | --- |
| 0.0 | 8.71 | 8.71 | 6.47 | 0.00 | 0.00 | 0.00 | 0.00 | 0.00 | 2.822 | 0.000 | 0.00 | 22.6 |
| 0.2 | 8.73 | 8.73 | 6.48 | 0.00 | 0.00 | 0.00 | 0.00 | 0.00 | 2.826 | 0.000 | 0.00 | 22.6 |
| 0.3 | 8.76 | 8.76 | 6.49 | 0.00 | 0.00 | 0.00 | 0.00 | 0.00 | 2.830 | 0.000 | 0.00 | 22.7 |
| 0.4 | 8.81 | 8.81 | 6.51 | 0.00 | 0.00 | 0.00 | 0.00 | 0.00 | 2.836 | 0.000 | 0.00 | 22.8 |
| 0.5 | 8.87 | 8.87 | 6.53 | 0.00 | 0.00 | 0.00 | 0.00 | 0.00 | 2.844 | 0.000 | 0.00 | 22.9 |
| 0.6 | 8.94 | 8.94 | 6.55 | 0.00 | 0.00 | 0.00 | 0.00 | 0.00 | 2.854 | 0.000 | 0.00 | 23.0 |
| 0.7 | 9.04 | 9.04 | 6.58 | 0.00 | 0.00 | 0.00 | 0.00 | 0.00 | 2.867 | 0.000 | 0.00 | 23.1 |
| 0.8 | 9.16 | 9.16 | 6.61 | 0.00 | 0.00 | 0.00 | 0.00 | 0.00 | 2.883 | 0.000 | 0.00 | 23.3 |
| 0.9 | 9.33 | 9.33 | 6.65 | 0.00 | 0.00 | 0.00 | 0.00 | 0.00 | 2.905 | 0.000 | 0.00 | 23.6 |
| 1.0 | 9.59 | 9.59 | 6.70 | 0.00 | 0.00 | 0.00 | 0.00 | 0.00 | 2.937 | 0.000 | 0.00 | 24.0 |
| 1.1 | 9.67 | 9.67 | 6.75 | 0.00 | 0.00 | 0.00 | 0.00 | 0.00 | 2.949 | 0.000 | 0.00 | 24.1 |
| 1.2 | 9.61 | 9.61 | 6.81 | 0.00 | 0.28 | 0.28 | 0.00 | 0.00 | 2.945 | 0.031 | 0.38 | 24.1 |
| 1.3 | 9.95 | 9.95 | 6.88 | 0.00 | 0.16 | 0.16 | 0.00 | 0.00 | 2.988 | 0.018 | 0.24 | 24.6 |
| 1.4 | 10.44 | 10.44 | 6.95 | 0.00 | 0.23 | 0.23 | 0.00 | 0.00 | 3.046 | 0.025 | 0.36 | 25.3 |
| 1.5 | 10.92 | 10.92 | 7.04 | 0.00 | 0.72 | 0.72 | 0.00 | 0.00 | 3.103 | 0.077 | 1.18 | 26.0 |
| 1.6 | 10.95 | 10.95 | 7.14 | 0.00 | 1.06 | 1.06 | 0.00 | 0.00 | 3.113 | 0.114 | 1.85 | 26.1 |
| 1.7 | 11.43 | 11.44 | 7.26 | 0.00 | 1.28 | 1.28 | 0.00 | 0.00 | 3.172 | 0.135 | 2.32 | 26.8 |
| 1.8 | 11.74 | 11.74 | 7.41 | 0.00 | 2.19 | 2.20 | 0.00 | 0.00 | 3.216 | 0.227 | 4.14 | 27.5 |
| 1.9 | 11.38 | 11.37 | 7.61 | 0.00 | 2.70 | 2.71 | 0.00 | 0.00 | 3.193 | 0.282 | 5.44 | 27.5 |
| 2.0 | 11.61 | 11.61 | 7.99 | 0.00 | 2.47 | 2.45 | 0.05 | 0.00 | 3.236 | 0.256 | 5.19 | 27.9 |
| 2.1 | 13.36 | 13.37 | 8.46 | 0.00 | 4.06 | 4.05 | 0.77 | 0.00 | 3.452 | 0.429 | 9.13 | 30.6 |
| 2.2 | 11.04 | 11.06 | 7.44 | 0.01 | 7.36 | 7.35 | 1.49 | 0.00 | 3.247 | 0.831 | 18.54 | 30.3 |
| 2.3 | 8.29 | 8.30 | 7.04 | 0.00 | 5.66 | 5.68 | 0.42 | 0.00 | 2.888 | 0.678 | 15.82 | 26.3 |
| 2.4 | 9.11 | 9.10 | 7.69 | 0.00 | 5.07 | 5.08 | 0.15 | 0.00 | 2.993 | 0.574 | 13.96 | 26.9 |
| 2.5 | 7.70 | 7.68 | 7.95 | 0.00 | 6.05 | 6.05 | 0.25 | 0.00 | 2.878 | 0.715 | 18.11 | 27.0 |
| 2.6 | 5.77 | 5.77 | 8.17 | 0.00 | 4.24 | 4.23 | 0.16 | 0.00 | 2.621 | 0.549 | 14.46 | 23.2 |
| 2.7 | 6.50 | 6.50 | 8.55 | 0.00 | 1.79 | 1.79 | 0.08 | 0.00 | 2.690 | 0.227 | 6.21 | 21.4 |
| 2.8 | 8.23 | 8.23 | 9.09 | 0.00 | 0.90 | 0.89 | 0.07 | 0.00 | 2.920 | 0.106 | 3.02 | 24.1 |
| 2.9 | 9.70 | 9.71 | 9.89 | 0.01 | 1.23 | 1.23 | 0.31 | 0.00 | 3.129 | 0.148 | 4.35 | 26.7 |
| 3.0 | 10.34 | 10.33 | 10.56 | 0.01 | 1.74 | 1.76 | 1.41 | 0.02 | 3.236 | 0.253 | 7.69 | 28.1 |
| 3.1 | 10.85 | 10.84 | 9.90 | -0.02 | 1.94 | 1.93 | 2.08 | 0.02 | 3.259 | 0.304 | 9.56 | 28.5 |
| 3.2 | 11.86 | 11.86 | 10.08 | -0.02 | 2.10 | 2.11 | 2.39 | -0.01 | 3.372 | 0.326 | 10.58 | 29.8 |
| 3.3 | 12.62 | 12.59 | 9.41 | -0.01 | 3.22 | 3.23 | 2.54 | -0.02 | 3.425 | 0.437 | 14.63 | 30.6 |
| 3.4 | 12.73 | 12.69 | 9.65 | 0.00 | 3.61 | 3.59 | 2.16 | -0.02 | 3.449 | 0.452 | 15.58 | 30.8 |
| 3.5 | 13.58 | 13.55 | 9.92 | 0.01 | 3.86 | 3.84 | 2.16 | -0.02 | 3.545 | 0.464 | 16.44 | 31.8 |
| 3.6 | 16.00 | 15.94 | 10.77 | 0.03 | 4.84 | 4.71 | 1.72 | -0.02 | 3.806 | 0.493 | 18.00 | 34.4 |
| 3.7 | 15.75 | 15.99 | 12.26 | 0.03 | 9.65 | 9.52 | 2.79 | 0.02 | 3.941 | 0.929 | 34.83 | 37.5 |
| 3.8 | 13.27 | 13.37 | 12.25 | -0.02 | 9.83 | 10.05 | 4.52 | 0.03 | 3.760 | 1.082 | 41.66 | 36.9 |
| 3.9 | 12.44 | 12.32 | 11.51 | -0.01 | 11.61 | 11.67 | 5.26 | -0.01 | 3.707 | 1.284 | 50.74 | 37.7 |
| 4.0 | 10.01 | 9.98 | 11.26 | -0.01 | 10.04 | 9.97 | 5.23 | 0.00 | 3.450 | 1.219 | 49.43 | 35.5 |
| 4.1 | 12.53 | 12.62 | 11.91 | -0.01 | 8.76 | 8.77 | 5.30 | -0.06 | 3.665 | 1.038 | 43.14 | 35.8 |
| 4.2 | 14.42 | 14.42 | 13.11 | 0.10 | 12.04 | 12.22 | 6.26 | -0.03 | 3.955 | 1.286 | 54.75 | 39.6 |
| 4.3 | 13.46 | 13.11 | 13.70 | 0.01 | 16.22 | 16.19 | 9.09 | 0.11 | 4.043 | 1.710 | 74.54 | 43.0 |
| 4.4 | 8.65 | 8.78 | 11.50 | -0.10 | 18.95 | 18.50 | 11.45 | -0.08 | 3.781 | 2.156 | 96.14 | 45.0 |
| 4.5 | 4.79 | 5.20 | 9.28 | 0.19 | 17.83 | 17.96 | 11.59 | -0.08 | 3.426 | 2.305 | 105.13 | 45.1 |
| 4.6 | 1.64 | 1.64 | 8.77 | 0.02 | 15.56 | 15.89 | 11.20 | 0.19 | 3.065 | 2.319 | 108.13 | 44.8 |
| 4.7 | 1.73 | 1.48 | 7.56 | -0.05 | 12.07 | 12.13 | 12.60 | -0.05 | 2.861 | 2.144 | 102.13 | 42.2 |
| 4.8 | 3.31 | 3.24 | 5.29 | 0.12 | 10.86 | 10.81 | 11.59 | 0.09 | 2.803 | 1.978 | 96.22 | 39.1 |
| 4.9 | 4.67 | 4.59 | 5.48 | -0.11 | 11.56 | 11.41 | 10.74 | 0.13 | 2.931 | 1.917 | 95.20 | 38.7 |
| 5.0 | 4.60 | 4.82 | 4.77 | -0.08 | 12.34 | 12.29 | 11.00 | -0.01 | 2.959 | 2.007 | 101.73 | 39.9 |
| 5.1 | 6.09 | 6.01 | 3.94 | -0.07 | 14.41 | 14.65 | 10.54 | -0.02 | 3.130 | 2.109 | 109.01 | 41.6 |
| 5.2 | 0.94 | 0.81 | 3.17 | -0.02 | 19.69 | 19.50 | 9.75 | -0.06 | 3.003 | 2.716 | 143.17 | 47.4 |
| 5.3 | -5.96 | -5.78 | 3.85 | 0.02 | 14.08 | 14.10 | 8.03 | -0.02 | 2.205 | 2.737 | 147.03 | 49.4 |
| 5.4 | -3.43 | -3.55 | 5.81 | 0.00 | 8.82 | 8.96 | 9.28 | 0.01 | 2.078 | 2.170 | 118.79 | 45.2 |
| 5.5 | -1.55 | -1.65 | 4.41 | -0.03 | 8.93 | 8.74 | 11.18 | -0.03 | 2.240 | 2.147 | 119.70 | 42.6 |
| 5.6 | -1.34 | -1.19 | 3.23 | 0.06 | 8.43 | 8.33 | 10.68 | -0.01 | 2.166 | 2.112 | 119.86 | 41.4 |
| 5.7 | -0.97 | -0.86 | 2.66 | -0.02 | 7.85 | 7.91 | 10.92 | 0.05 | 2.142 | 2.076 | 119.91 | 40.5 |
| 5.8 | 0.40 | 0.43 | 1.65 | -0.04 | 7.65 | 7.74 | 10.46 | -0.02 | 2.178 | 1.978 | 116.29 | 37.9 |
| 5.9 | 0.25 | 0.24 | 1.31 | 0.03 | 9.34 | 9.42 | 10.12 | -0.03 | 2.263 | 2.126 | 127.16 | 40.4 |
| 6.0 | -1.76 | -1.84 | 0.27 | 0.00 | 8.87 | 8.91 | 9.80 | 0.01 | 2.018 | 2.277 | 138.49 | 43.8 |
| 6.1 | -1.54 | -1.57 | 0.01 | 0.05 | 6.80 | 6.73 | 7.91 | 0.00 | 1.759 | 2.032 | 125.60 | 40.4 |
| 6.2 | -0.22 | -0.17 | 1.59 | 0.01 | 6.30 | 6.27 | 7.29 | 0.07 | 1.875 | 1.765 | 110.92 | 34.5 |
| 6.3 | 0.91 | 0.95 | 2.88 | -0.06 | 6.69 | 6.69 | 8.22 | 0.04 | 2.115 | 1.702 | 108.69 | 33.1 |
| 6.4 | 1.06 | 1.18 | 2.30 | -0.05 | 7.91 | 7.94 | 10.52 | -0.05 | 2.284 | 1.924 | 124.80 | 36.9 |
| 6.5 | 0.32 | 0.31 | -0.03 | 0.06 | 8.02 | 8.31 | 10.42 | -0.03 | 2.136 | 2.088 | 137.55 | 39.6 |
| 6.6 | 0.71 | 0.34 | -0.54 | 0.03 | 8.02 | 8.02 | 9.44 | 0.06 | 2.082 | 2.041 | 136.50 | 39.0 |
| 6.7 | 0.50 | 0.51 | -0.87 | -0.05 | 8.73 | 8.41 | 9.07 | 0.07 | 2.095 | 2.084 | 141.54 | 39.8 |
| 6.8 | 0.37 | 0.54 | -1.26 | -0.09 | 9.07 | 9.04 | 8.64 | 0.00 | 2.097 | 2.125 | 146.48 | 40.7 |
| 6.9 | 0.03 | 0.13 | -1.40 | -0.05 | 10.30 | 10.36 | 8.07 | -0.03 | 2.142 | 2.236 | 156.35 | 42.6 |
| 7.0 | -2.22 | -2.26 | -1.56 | -0.03 | 11.08 | 11.22 | 7.91 | -0.10 | 2.032 | 2.478 | 175.80 | 46.8 |
| 7.1 | -3.60 | -3.71 | -1.56 | 0.08 | 9.55 | 9.55 | 7.10 | -0.03 | 1.769 | 2.468 | 177.58 | 48.1 |
| 7.2 | -3.92 | -3.95 | -1.08 | 0.00 | 9.32 | 9.28 | 7.43 | 0.04 | 1.759 | 2.466 | 179.92 | 48.2 |
| 7.3 | -5.46 | -5.53 | -1.61 | -0.01 | 8.26 | 8.23 | 7.35 | 0.00 | 1.547 | 2.568 | 190.02 | 52.3 |
| 7.4 | -5.42 | -5.41 | -1.49 | -0.01 | 6.48 | 6.36 | 7.21 | -0.02 | 1.367 | 2.445 | 183.38 | 53.1 |
| 7.5 | -4.98 | -4.85 | -1.61 | 0.04 | 5.58 | 5.54 | 7.50 | -0.02 | 1.317 | 2.356 | 179.08 | 52.9 |
| 7.6 | -4.60 | -4.53 | -2.32 | 0.02 | 4.90 | 5.00 | 7.61 | 0.05 | 1.257 | 2.323 | 178.91 | 53.5 |
| 7.7 | -4.17 | -4.25 | -2.74 | -0.06 | 4.31 | 4.34 | 7.45 | 0.02 | 1.185 | 2.264 | 176.71 | 53.9 |
| 7.8 | -3.35 | -3.34 | -3.71 | -0.02 | 3.87 | 3.82 | 7.28 | -0.05 | 1.142 | 2.185 | 172.70 | 52.3 |
| 7.9 | -2.53 | -2.50 | -4.34 | 0.02 | 4.37 | 4.39 | 6.14 | -0.03 | 1.171 | 2.120 | 169.75 | 48.6 |
| 8.0 | -2.93 | -2.91 | -4.23 | 0.03 | 5.40 | 5.42 | 5.31 | 0.00 | 1.222 | 2.202 | 178.52 | 50.0 |
| 8.1 | -4.19 | -4.21 | -4.19 | 0.01 | 4.93 | 4.96 | 4.63 | 0.02 | 1.051 | 2.302 | 189.01 | 55.8 |
| 8.2 | -4.15 | -4.19 | -3.86 | -0.01 | 3.88 | 3.89 | 3.99 | 0.00 | 0.889 | 2.204 | 183.16 | 57.8 |
| 8.3 | -3.86 | -3.89 | -3.44 | 0.01 | 3.39 | 3.36 | 3.64 | 0.00 | 0.825 | 2.101 | 176.71 | 57.4 |
| 8.4 | -3.50 | -3.47 | -3.12 | -0.01 | 3.02 | 2.99 | 3.64 | 0.01 | 0.802 | 2.002 | 170.46 | 56.0 |
| 8.5 | -3.16 | -3.15 | -3.27 | -0.01 | 2.97 | 3.01 | 3.62 | -0.02 | 0.814 | 1.963 | 169.14 | 54.5 |
| 8.6 | -3.06 | -3.11 | -3.45 | 0.01 | 2.92 | 2.90 | 3.07 | -0.01 | 0.762 | 1.946 | 169.58 | 55.7 |
| 8.7 | -2.99 | -2.97 | -2.96 | 0.01 | 2.86 | 2.83 | 2.43 | 0.01 | 0.723 | 1.870 | 164.93 | 55.4 |
| 8.8 | -3.01 | -3.01 | -2.39 | -0.01 | 2.67 | 2.68 | 2.55 | 0.01 | 0.722 | 1.824 | 162.70 | 54.0 |
| 8.9 | -2.90 | -2.92 | -2.33 | -0.01 | 2.48 | 2.48 | 2.56 | -0.01 | 0.700 | 1.791 | 161.56 | 54.0 |
| 9.0 | -2.81 | -2.82 | -2.06 | 0.01 | 2.30 | 2.29 | 2.71 | -0.02 | 0.697 | 1.747 | 159.32 | 53.1 |
| 9.1 | -2.72 | -2.72 | -2.40 | 0.02 | 2.17 | 2.16 | 2.83 | 0.00 | 0.680 | 1.754 | 161.78 | 54.2 |
| 9.2 | -2.63 | -2.62 | -2.50 | 0.01 | 1.94 | 1.92 | 2.38 | 0.02 | 0.605 | 1.718 | 160.18 | 56.4 |
| 9.3 | -2.41 | -2.38 | -2.24 | -0.01 | 1.73 | 1.73 | 2.10 | 0.02 | 0.567 | 1.633 | 153.93 | 55.9 |
| 9.4 | -2.11 | -2.10 | -2.05 | -0.02 | 1.68 | 1.70 | 2.08 | 0.01 | 0.584 | 1.559 | 148.50 | 52.9 |
| 9.5 | -2.01 | -2.03 | -2.00 | -0.02 | 1.73 | 1.74 | 1.97 | -0.01 | 0.590 | 1.536 | 147.90 | 51.8 |
| 9.6 | -1.86 | -1.86 | -1.81 | 0.00 | 1.63 | 1.61 | 1.87 | 0.00 | 0.576 | 1.475 | 143.54 | 50.6 |
| 9.7 | -1.67 | -1.66 | -1.71 | -0.02 | 1.71 | 1.70 | 1.89 | -0.01 | 0.615 | 1.434 | 141.01 | 47.3 |
| 9.8 | -1.66 | -1.63 | -1.72 | 0.00 | 1.79 | 1.80 | 1.84 | -0.02 | 0.630 | 1.437 | 142.75 | 46.6 |
| 9.9 | -1.66 | -1.67 | -1.67 | 0.01 | 1.72 | 1.74 | 1.67 | -0.01 | 0.599 | 1.424 | 142.92 | 47.7 |
| 10.0 | -1.51 | -1.50 | -1.46 | 0.02 | 1.72 | 1.73 | 1.52 | 0.00 | 0.608 | 1.363 | 138.16 | 45.3 |
| 10.1 | -1.55 | -1.57 | -1.28 | 0.02 | 1.82 | 1.85 | 1.55 | 0.01 | 0.636 | 1.368 | 140.03 | 44.0 |
| 10.2 | -1.62 | -1.63 | -1.15 | 0.00 | 1.75 | 1.74 | 1.53 | 0.02 | 0.616 | 1.358 | 140.40 | 44.5 |
| 10.3 | -1.61 | -1.61 | -0.95 | -0.01 | 1.66 | 1.65 | 1.62 | 0.01 | 0.618 | 1.331 | 138.94 | 43.5 |
| 10.4 | -1.58 | -1.58 | -0.93 | 0.00 | 1.53 | 1.53 | 1.79 | 0.00 | 0.613 | 1.319 | 139.00 | 43.7 |
| 10.5 | -1.40 | -1.42 | -0.98 | 0.00 | 1.47 | 1.48 | 1.91 | 0.00 | 0.627 | 1.289 | 137.19 | 42.3 |
| 10.6 | -1.34 | -1.36 | -1.20 | 0.00 | 1.55 | 1.53 | 1.89 | 0.00 | 0.634 | 1.305 | 140.18 | 42.3 |
| 10.7 | -1.33 | -1.33 | -1.11 | 0.00 | 1.58 | 1.57 | 1.66 | 0.01 | 0.625 | 1.283 | 139.17 | 41.7 |
| 10.8 | -1.42 | -1.43 | -0.98 | -0.01 | 1.60 | 1.61 | 1.79 | 0.00 | 0.641 | 1.299 | 142.20 | 41.6 |
| 10.9 | -1.46 | -1.47 | -1.12 | 0.00 | 1.52 | 1.50 | 1.90 | -0.01 | 0.622 | 1.318 | 145.59 | 43.4 |
| 11.0 | -1.53 | -1.53 | -1.34 | 0.00 | 1.45 | 1.42 | 1.77 | 0.00 | 0.576 | 1.341 | 149.47 | 46.5 |
| 11.1 | -1.54 | -1.51 | -1.30 | 0.00 | 1.25 | 1.23 | 1.51 | -0.01 | 0.508 | 1.307 | 147.05 | 49.2 |
| 11.5 | -1.17 | -1.18 | -1.06 | 0.00 | 1.06 | 1.06 | 1.36 | 0.01 | 0.495 | 1.174 | 136.83 | 45.5 |
| 12.0 | -0.96 | -0.96 | -1.09 | 0.00 | 1.04 | 1.05 | 1.11 | -0.01 | 0.481 | 1.111 | 135.07 | 43.8 |
| 12.5 | -0.80 | -0.81 | -0.80 | 0.00 | 0.84 | 0.83 | 0.86 | 0.00 | 0.424 | 0.992 | 125.71 | 43.7 |
| 13.0 | -0.69 | -0.70 | -0.61 | 0.00 | 0.65 | 0.66 | 0.78 | 0.00 | 0.385 | 0.903 | 119.04 | 43.9 |
| 13.5 | -0.51 | -0.50 | -0.41 | 0.00 | 0.62 | 0.62 | 0.74 | 0.00 | 0.412 | 0.803 | 109.86 | 37.8 |
| 14.0 | -0.46 | -0.46 | -0.42 | 0.00 | 0.53 | 0.53 | 0.66 | 0.00 | 0.373 | 0.767 | 108.77 | 39.9 |
| 14.5 | -0.26 | -0.26 | -0.28 | 0.00 | 0.45 | 0.45 | 0.54 | 0.00 | 0.376 | 0.639 | 93.86 | 34.7 |
| 15.0 | -0.16 | -0.16 | -0.14 | 0.00 | 0.45 | 0.45 | 0.57 | 0.00 | 0.426 | 0.580 | 88.12 | 28.3 |
| 15.5 | -0.13 | -0.13 | -0.16 | 0.00 | 0.46 | 0.46 | 0.52 | 0.00 | 0.421 | 0.566 | 88.91 | 28.0 |
| 16.0 | -0.03 | -0.02 | -0.06 | 0.00 | 0.36 | 0.37 | 0.38 | 0.00 | 0.410 | 0.449 | 72.82 | 25.1 |
| 16.5 | 0.09 | 0.09 | 0.09 | 0.00 | 0.42 | 0.42 | 0.42 | 0.00 | 0.507 | 0.413 | 69.03 | 16.9 |
| 17.0 | 0.05 | 0.05 | 0.12 | 0.00 | 0.41 | 0.41 | 0.41 | 0.00 | 0.497 | 0.415 | 71.44 | 17.7 |
| 17.5 | 0.10 | 0.10 | 0.17 | 0.00 | 0.36 | 0.36 | 0.40 | 0.00 | 0.508 | 0.366 | 64.90 | 15.7 |
| 18.0 | 0.14 | 0.14 | 0.19 | 0.00 | 0.34 | 0.34 | 0.40 | 0.00 | 0.525 | 0.343 | 62.55 | 14.1 |
| 18.5 | 0.16 | 0.16 | 0.20 | 0.00 | 0.32 | 0.32 | 0.38 | 0.00 | 0.529 | 0.323 | 60.59 | 13.4 |
| 19.0 | 0.22 | 0.22 | 0.22 | 0.00 | 0.27 | 0.27 | 0.32 | 0.00 | 0.538 | 0.265 | 51.04 | 11.7 |
| 19.5 | 0.26 | 0.26 | 0.25 | 0.00 | 0.24 | 0.24 | 0.29 | 0.00 | 0.556 | 0.232 | 45.88 | 10.1 |
| 20.0 | 0.30 | 0.30 | 0.31 | 0.00 | 0.26 | 0.26 | 0.25 | 0.00 | 0.590 | 0.217 | 43.96 | 8.4 |
| 20.5 | 0.32 | 0.32 | 0.36 | 0.00 | 0.21 | 0.21 | 0.24 | 0.00 | 0.607 | 0.181 | 37.58 | 7.2 |
| 21.0 | 0.39 | 0.39 | 0.41 | 0.00 | 0.24 | 0.24 | 0.28 | 0.00 | 0.660 | 0.192 | 40.82 | 5.5 |
| 21.5 | 0.38 | 0.38 | 0.35 | 0.00 | 0.25 | 0.25 | 0.32 | 0.00 | 0.645 | 0.212 | 46.10 | 6.2 |
| 22.0 | 0.39 | 0.39 | 0.35 | 0.00 | 0.23 | 0.23 | 0.24 | 0.00 | 0.638 | 0.181 | 40.28 | 6.0 |
| 22.5 | 0.40 | 0.40 | 0.38 | 0.00 | 0.20 | 0.20 | 0.22 | 0.00 | 0.646 | 0.160 | 36.40 | 5.5 |
| 23.0 | 0.41 | 0.41 | 0.41 | 0.00 | 0.17 | 0.17 | 0.18 | 0.00 | 0.654 | 0.132 | 30.88 | 5.0 |
| 23.5 | 0.44 | 0.44 | 0.45 | 0.00 | 0.15 | 0.15 | 0.15 | 0.00 | 0.674 | 0.112 | 26.62 | 4.2 |

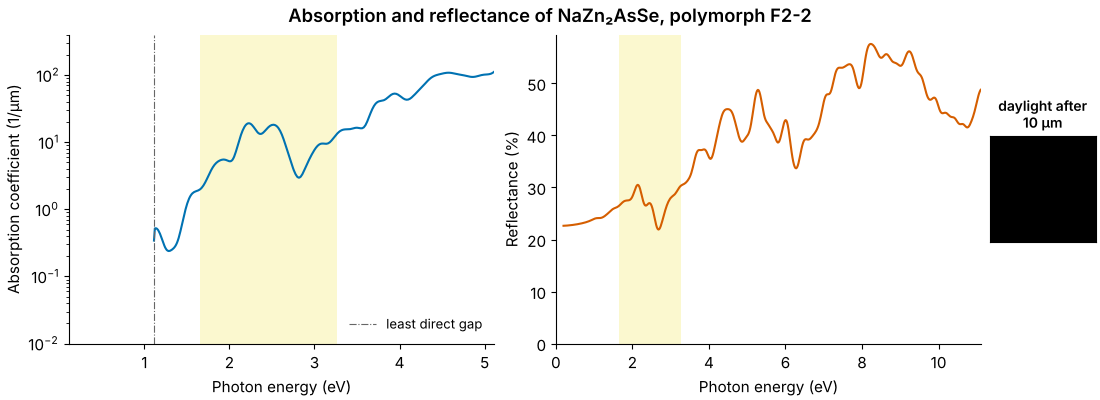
The absorption coefficient of the mean permittivity (left), and the reflectance face on as a mean over polarisations, smoothed by 0.05 eV (middle), moved up by 0.40 eV to HSE06's gap. Yellow marks the visible range. The square is the colour of daylight after 10 µm of the crystal, with no loss to reflection.

Daylight that has passed 10 µm of the crystal has the CIELAB coordinates L* 0, a* 0, b* 0, which is black. With no shift it has L* 0, a* 0, b* 0, which is black. Daylight and the eye are the CIE's standards, D65 and the observer of 1931.

These are the most prominent peaks of the mean ε₂ between bands below 11 eV, after smoothing by 0.1 eV. The shares are those of the transitions within 0.25 eV of each, by the shells on which they start and end.

| Energy (eV) | ε₂ | Largest shares |
| --- | --- | --- |
| 2.24 | 4.21 | As p → Zn s 34% and As p → As s 18% |
| 4.46 | 15.34 | As p → Zn s 16% and As p → Zn p 9% |
| 5.18 | 13.92 | Se p → Zn s 20% and Se p → Zn p 8% |
| 6.96 | 9.52 | Se p → Zn p 11% |

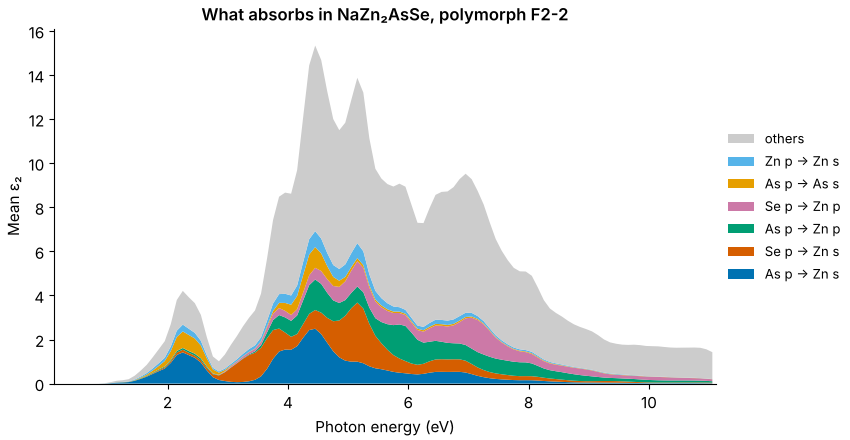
The mean ε₂, moved up by 0.40 eV to HSE06's gap, smoothed by 0.1 eV and split by the shells on which its transitions start and end. The shares are those at the coarser mesh's points, by the states' weights in the atoms' spheres.

#### Energy loss and films

A fast electron loses energy in proportion to −Im(1/ε), which peaks at a plasmon, where ε₁ passes through zero. A peak at which ε₁ stays far from zero comes from transitions between bands, and the main plasmon can lie above the range shown. Local fields, which are left out, move such peaks, and transitions above 30 eV count here only by their static part.

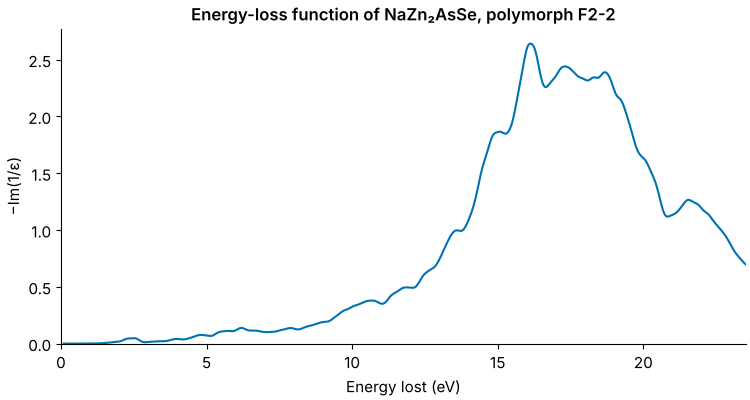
The loss function of the mean permittivity, as fast electrons would see it at small angles, moved up by 0.40 eV to HSE06's gap, smoothed by 0.1 eV.

| Peak (eV) | −Im(1/ε) | ε₁ there | ε₂ there |
| --- | --- | --- | --- |
| 16.12 | 2.64 | 0.00 | 0.38 |

A free-standing film of thickness d passes the share |(1 − r²) e^(iδ) / (1 − r² e^(2iδ))|² of the light, with r = (√ε − 1)/(√ε + 1) and δ = 2π √ε d/λ. The table gives it in %, for the mean permittivity.

| Wavelength (nm) | 50 nm | 200 nm | 1000 nm |
| --- | --- | --- | --- |
| 193 | 0.1 | 0.0 | 0.0 |
| 248 | 0.3 | 0.0 | 0.0 |
| 355 | 28.0 | 1.8 | 0.0 |
| 405 | 37.0 | 8.0 | 0.0 |
| 486 | 22.1 | 1.8 | 0.0 |
| 589 | 22.5 | 6.6 | 0.0 |
| 656 | 27.4 | 21.9 | 0.2 |
| 1064 | 48.9 | 73.6 | 26.9 |
| 1550 | 67.2 | 54.5 | 51.1 |
| 2500 | 84.0 | 39.7 | 52.7 |

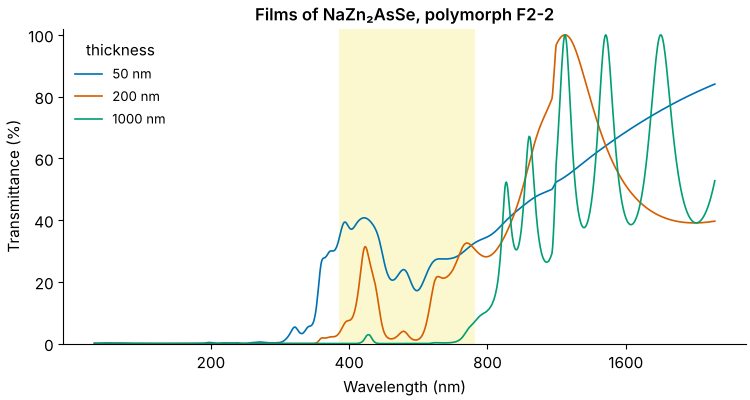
The transmittance of free-standing films of fine grains, with their interference fringes, moved up by 0.40 eV to HSE06's gap. Yellow marks the visible range.

#### Refractive index

Under the gap the principal indices are the roots of the tensor's eigenvalues, and the birefringence is the greatest less the least. The lattice's part, which lowers the index in the infrared, is left out.

| Wavelength (nm) | Least | Middle | Greatest | Mean | Birefringence |
| --- | --- | --- | --- | --- | --- |
| 1550 | 2.572 | 3.026 | 3.026 | 2.875 | 0.454 |
| 2500 | 2.555 | 2.977 | 2.977 | 2.836 | 0.422 |
| 5000 | 2.547 | 2.958 | 2.958 | 2.821 | 0.410 |

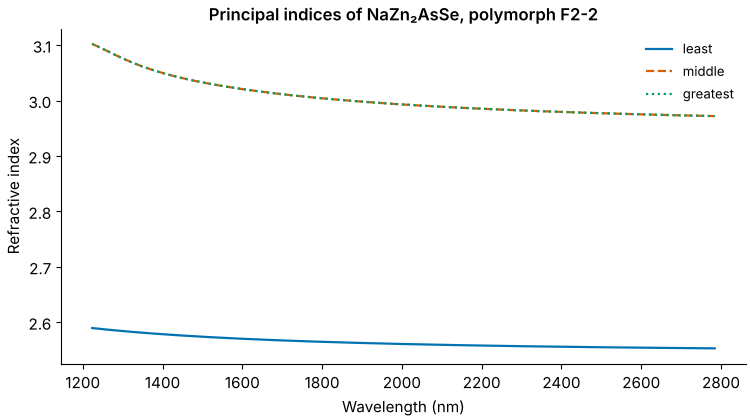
The three principal refractive indices where the crystal doesn't absorb by direct transitions, moved up by 0.40 eV to HSE06's gap. The lattice's part is left out.

Up to 0.83 eV the mean permittivity fits Sellmeier's form n² = 6.1797 + 1.7862 λ²/(λ² − 0.38865), with λ in µm, and misses by 5.0e-04 as a root mean square. From it come the group index, n − λ dn/dλ, and the dispersion of the group velocity, λ³/(2πc²) d²n/dλ². The lattice's part, which turns the dispersion negative in the infrared, is left out.

| Wavelength (nm) | Index | Group index | Dispersion (fs²/mm) |
| --- | --- | --- | --- |
| 1550 | 2.883 | 3.025 | 1457 |
| 2500 | 2.843 | 2.888 | 639 |

#### Excitons

The band structure's run gave the edges' curvatures along x, y and z, as inverse masses in units of the free electron's: 3.627, 3.654, 0.000 for holes and 6.614, 6.614, 3.108 for electrons. Their means are 2.427 and 5.445, so the reduced mass is μ = 1/(2.427 + 5.445) = 0.127. With the electronic permittivity ε = 7.97, the hydrogen model binds an exciton by 13.606 eV × μ/ε² = 27 meV, at a radius of 0.529 Å × ε/μ = 33.2 Å. The model leaves out the masses' anisotropy, and the lattice's own screening, which would lower the binding. kT at 300 K is 25.9 meV.

#### As a solar absorber

A film of thickness d with a mirror behind it absorbs the share 1 − exp(−2αd) of each energy in the standard spectrum AM1.5G (ASTM G173, 1000 W/m²), which gives its short-circuit current J. Its dark current is taken as the emission of a perfect absorber with its gap of 1.1133 eV, without spin–orbit coupling, at 300 K: J₀ = 2πq (kT)³ (x² + 2x + 2) exp(−x)/(h³c²) = 1.05e-13 mA/cm², with q the electron's charge and x the gap over kT. So a weak edge lowers the current, and isn't allowed to raise the open-circuit voltage, V = kT ln(J/J₀ + 1)/q. The efficiency is the greatest power on the diode's curve, J × V × the fill factor, over the sunlight's. All the sunlight above the gap would give 44.0 mA/cm² and 33.2%, which is Shockley and Queisser's limit. Defects, reflection and transport are left out.

| Thickness (nm) | J (mA/cm²) | Share of the light above the gap (%) | V (V) | Fill factor | Efficiency (%) |
| --- | --- | --- | --- | --- | --- |
| 50 | 14.10 | 32 | 0.841 | 0.866 | 10.3 |
| 100 | 20.15 | 46 | 0.850 | 0.867 | 14.8 |
| 200 | 26.01 | 59 | 0.857 | 0.867 | 19.3 |
| 500 | 32.77 | 75 | 0.863 | 0.868 | 24.5 |
| 1000 | 37.06 | 84 | 0.866 | 0.869 | 27.9 |
| 2000 | 40.67 | 93 | 0.868 | 0.869 | 30.7 |
| 5000 | 43.44 | 99 | 0.870 | 0.869 | 32.8 |

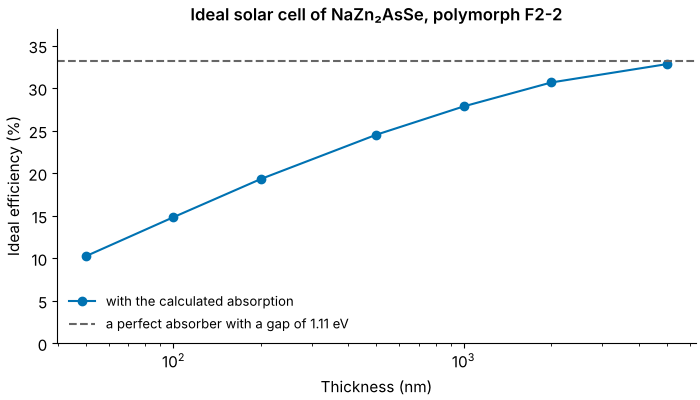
An ideal solar cell's efficiency against the film's thickness, with two passes of the light and a perfect absorber's dark current.

#### Error bars

Each value was found again from the coarser mesh's spectrum, and with the gap raised by its own error bar. Its error bar is the root of the sum of the two changes' squares. That covers the sampling of the Brillouin zone alone, and not along a₃, where both meshes have the same count. The last column has each value with r²SCAN+rVV10's own gap, and so shows how much it hangs on the functional. Neither covers excitons, local fields or the lattice's motion.

|  | Finer mesh | Coarser mesh | Gap raised by its error bar | ± | With no shift |
| --- | --- | --- | --- | --- | --- |
| Mean electronic permittivity after the shift | 7.965 | 10.647 | 7.895 | 2.682 | 8.693 |
| Least principal permittivity | 6.475 | 6.552 | 6.430 | 0.089 | 6.917 |
| Greatest principal permittivity | 8.710 | 12.695 | 8.627 | 3.985 | 9.581 |
| Mean index at 1550 nm | 2.8748 | 3.3367 | 2.8590 | 0.4622 | – |
| Birefringence at 1550 nm without local fields | 0.4544 | 1.1186 | 0.4450 | 0.6643 | – |
| Energy at which absorption first reaches 1 per µm (eV) | 1.484 | 1.115 | 1.526 | 0.372 | 1.116 |
| Absorption 0.5 eV above the least direct gap (1/µm) | 1.87 | 4.66 | 1.93 | 2.79 | 1.38 |
| Absorption 1 eV above the least direct gap (1/µm) | 10.46 | 24.29 | 10.69 | 13.83 | 8.35 |
| Ideal solar efficiency of a 500 nm film (%) | 24.53 | 28.92 | 24.77 | 4.39 | 17.84 |
| Ideal solar efficiency of a 2 µm film (%) | 30.67 | 32.86 | 31.03 | 2.21 | 21.75 |
| Solar limit of a perfect absorber with the same gap (%) | 33.23 | 33.23 | 33.48 | 0.25 | 24.01 |
| Reflectance at 589 nm (%) | 30.66 | 41.07 | 29.41 | 10.48 | 27.20 |

The error bar of HSE06's gaps is the 0.0449 eV between its two meshes, and covers the mesh alone.

#### Limits

The shift rests on HSE06. Another hybrid can give another gap, which the error bars don't cover.

Local fields differ between the axes, so they can change the birefringence by far more than its error bar here. A self-consistent response to a field includes them, and this spectrum doesn't.

Gaussians at a few k-points give the absorption just above the edge as separate bumps, and what they spill under the least direct gap is cut from ε₂ but kept in ε₁. So the onset and any thin film's efficiency are rough.



Further known sources of error: the limited number of empty bands.

